# Simulated properties of MgHg2B12O21, polymorph S8

The nominal charges in MgHg2B12O21 are Mg +2, Hg +2, B +3 and O -2. A structure search gave the polymorphs and their orderings their names. “The learned potential” is the interatomic potential of that search. Our DFT code, like VASP, is a plane-wave DFT code. These logs supplement a report on the compound, whose other calculations supply the inputs that aren't derived here.

S8, an ordered state, as relaxed in r²SCAN+rVV10 with no U, in fractional coordinates:
P1; a 5.660, b 8.171, c 8.987, α 70.8, β 82.2, γ 81.2
Mg 0.725 0.986 0.661
Hg 0.536 0.762 0.153
Hg 0.191 0.990 0.438
B 0.315 0.083 0.872
B 0.730 0.928 0.329
B 0.562 0.322 0.677
B 0.013 0.668 0.350
B 0.991 0.307 0.965
B 0.114 0.866 0.846
B 0.637 0.385 0.116
B 0.868 0.620 0.910
B 0.880 0.376 0.453
B 0.299 0.588 0.570
B 0.612 0.597 0.719
B 0.245 0.415 0.280
O 0.911 0.837 0.256
O 0.515 0.142 0.782
O 0.062 0.963 0.699
O 0.501 0.942 0.279
O 0.079 0.306 0.373
O 0.428 0.683 0.626
O 0.442 0.333 0.218
O 0.732 0.700 0.769
O 0.133 0.170 0.935
O 0.309 0.904 0.907
O 0.658 0.420 0.759
O 0.205 0.589 0.254
O 0.826 0.551 0.413
O 0.352 0.415 0.597
O 0.038 0.474 0.899
O 0.674 0.558 0.049
O 0.801 0.260 0.080
O 0.976 0.746 0.947
O 0.747 0.266 0.564
O 0.125 0.689 0.479
O 0.764 0.993 0.442
Mg has 5 O at 1.93–2.21 Å; Hg has 3 or 5 O at 2.10–2.46 Å (uncounted ones from 2.55); B has 3 or 4 O at 1.33–1.55 Å.
By those neighbours, no two Mg share an anion; the Hg polyhedra share corners with one another and form isolated groups; the B polyhedra share corners with one another and form a three-dimensional network. All the bonds between cations and anions together form a three-dimensional network.

A calculation below may use another cell or other axes, or relax the structure again.

## Charges and bonding of MgHg2B12O21 in polymorph S8

It is one ordered structure, in space group P1.

Bader's analysis divides space at the surfaces across which the electron density has no gradient, so that each nucleus has a basin. The basins were found in the density of all electrons, rebuilt from the projector-augmented waves, with the weights of Yu and Trinkle in critic2. The smooth valence density was then added up in them, since a grid can't resolve the cusps at the nuclei.

The cell has 36 atoms, and these vectors in Å, which fix the axes x, y and z and all fractional coordinates: a₁ = (5.6605, 0.0127, 0.0091); a₂ = (1.2382, 8.0767, 0.0443); a₃ = (1.2023, 2.7603, 8.4679). The density is that of r²SCAN+rVV10 in VASP at 600 eV, on a 3×2×2 mesh of k-points, and is tabulated on a grid of 96×144×150 points.

```
       N       E                     dE             d eps       ncg     rms          rms(c)
DAV:   1    -0.394737751134E+03   -0.39474E+03   -0.64025E+00  2816   0.179E+01    0.236E+00
DAV:   2    -0.394691414837E+03    0.46336E-01   -0.26427E-01  3272   0.359E+00    0.136E+00
DAV:   3    -0.394691555520E+03   -0.14068E-03   -0.81789E-02  3312   0.151E+00    0.569E-01
DAV:   4    -0.394691449844E+03    0.10568E-03   -0.10215E-02  3384   0.782E-01    0.269E-01
DAV:   5    -0.394691619388E+03   -0.16954E-03   -0.12492E-03  2936   0.208E-01    0.565E-02
DAV:   6    -0.394691624063E+03   -0.46750E-05   -0.29025E-04  3328   0.103E-01    0.331E-02
DAV:   7    -0.394691632644E+03   -0.85815E-05   -0.33238E-05  2104   0.443E-02
   1 F= -.39469163E+03 E0= -.39469163E+03  d E =-.396441E-20
```

This is critic2's table, with the atoms in order of atomic number. Volumes are in bohr³, each of 0.14818 Å³. The last column has the valence electrons in each basin, and the columns cp, ncp and mult, which label the sites, aren't used. Nor are Pop and Lap, the sums of the whole density and its Laplacian, which the cusps spoil.

```
* Integrated atomic properties
# Integrable properties 1 to 4
# Id   cp   ncp   Name  Z   mult     Volume            Pop             Lap          electrons
  1    1    1      B    5   --   1.02133313E+01  2.57016939E+00 -1.07781313E-01  5.74250072E-01
  2    2    2      B    5   --   1.07496943E+01  2.60251508E+00  4.49700356E-02  6.09178123E-01
  3    3    3      B    5   --   8.05224029E+00  2.55910951E+00  5.68492529E-02  5.65880067E-01
  4    4    4      B    5   --   7.70405762E+00  2.55315560E+00 -5.80104230E-03  5.60959377E-01
  5    5    5      B    5   --   1.02096260E+01  2.57219000E+00 -9.26022486E-04  5.75498278E-01
  6    6    6      B    5   --   1.10977798E+01  2.59788272E+00 -2.01986478E-02  5.98332136E-01
  7    7    7      B    5   --   1.09156873E+01  2.57958006E+00  2.12974986E-02  5.88396912E-01
  8    8    8      B    5   --   7.91042912E+00  2.55798426E+00  4.19187351E-02  5.66704059E-01
  9    9    9      B    5   --   1.07510131E+01  2.58578802E+00 -2.49363863E-02  5.93351195E-01
  10   10   10     B    5   --   1.07877097E+01  2.59534859E+00  1.67823748E-02  6.05198296E-01
  11   11   11     B    5   --   1.14334992E+01  2.60191604E+00  2.97782915E-02  6.08049820E-01
  12   12   12     B    5   --   1.07517759E+01  2.58237974E+00 -1.59429499E-02  5.90372586E-01
  13   13   13     O    8   --   9.88508435E+01  9.55810333E+00  1.74050155E-01  7.58566076E+00
  14   14   14     O    8   --   1.11948637E+02  9.60974312E+00  5.76517457E-02  7.62057228E+00
  15   15   15     O    8   --   1.08426588E+02  9.54431390E+00  7.79092394E-02  7.51392158E+00
  16   16   16     O    8   --   9.74106192E+01  9.24819247E+00 -4.25435105E+00  7.24495567E+00
  17   17   17     O    8   --   1.01739236E+02  9.58614088E+00  8.75320163E-02  7.57537083E+00
  18   18   18     O    8   --   9.87626567E+01  9.62592103E+00  2.01751486E-03  7.61391691E+00
  19   19   19     O    8   --   1.18413935E+02  9.60866678E+00  1.32919226E-01  7.61812386E+00
  20   20   20     O    8   --   9.77068348E+01  9.62612071E+00 -6.81317759E-01  7.62405853E+00
  21   21   21     O    8   --   1.25596763E+02  9.62079118E+00 -1.38503496E-01  7.63078592E+00
  22   22   22     O    8   --   9.86140035E+01  9.61645675E+00  7.21065756E-01  7.60624588E+00
  23   23   23     O    8   --   1.05818076E+02  9.61856188E+00 -6.44005544E-02  7.61364517E+00
  24   24   24     O    8   --   9.17430567E+01  9.57030457E+00 -1.72568833E-02  7.56235234E+00
  25   25   25     O    8   --   9.69431071E+01  9.61188718E+00  1.62882564E-02  7.61353280E+00
  26   26   26     O    8   --   1.07542312E+02  9.59873374E+00 -2.06669141E-02  7.61195649E+00
  27   27   27     O    8   --   1.10383030E+02  9.62391024E+00  3.26183854E-02  7.61633329E+00
  28   28   28     O    8   --   9.15818141E+01  9.47141496E+00  2.14459710E-01  7.49187985E+00
  29   29   29     O    8   --   1.15812341E+02  9.61512828E+00 -7.76700796E-02  7.60510409E+00
  30   30   30     O    8   --   1.04755356E+02  9.61278887E+00 -1.01296825E-01  7.61454230E+00
  31   31   31     O    8   --   9.81776450E+01  9.61919974E+00 -1.85203545E-01  7.61317404E+00
  32   32   32     O    8   --   8.82178081E+01  9.62184561E+00 -5.61745578E-01  7.57373914E+00
  33   33   33     O    8   --   1.08190288E+02  9.51656796E+00  4.32865461E-02  7.50768619E+00
  34   34   34     Mg   12  --   3.70843912E+01  1.02654069E+01 -9.56080608E-01  2.90964516E-01
  35   35   35     Hg   80  --   1.37352213E+02  7.68486858E+01  3.85270503E+00  1.88175072E+01
  36   36   36     Hg   80  --   1.34897572E+02  7.42605352E+01  1.60997989E+00  1.87978000E+01
------------------------------------------------------------------------------------------------
  Sum                            2.60654597E+03  3.93457440E+02  7.91300359E-12  2.04000001E+02
```

critic2 took 7.0 s, reading the grids included, with 16 threads (Intel(R) Xeon(R) Processor @ 2.80GHz).

The basins hold 204.000 of the cell's 204 valence electrons, and fill 386.25 of its 386.25 Å³. An atom's charge is the valence count that the calculation gives it, less the electrons N in its basin. Its radius is that of a sphere of the basin's volume.

| Site | Atoms | Fractional position | Valence | N | Charge (e) | Volume (Å³) | Radius (Å) |
| --- | --- | --- | --- | --- | --- | --- | --- |
| Mg | 1 | 0.725 0.986 0.661 | 2 | 0.291 | +1.709 | 5.50 | 1.09 |
| Hg1 | 1 | 0.536 0.762 0.153 | 20 | 18.817 | +1.183 | 20.35 | 1.69 |
| Hg2 | 1 | 0.191 0.990 0.438 | 20 | 18.798 | +1.202 | 19.99 | 1.68 |
| B1 | 1 | 0.315 0.083 0.872 | 3 | 0.574 | +2.426 | 1.51 | 0.71 |
| B2 | 1 | 0.730 0.928 0.329 | 3 | 0.609 | +2.391 | 1.59 | 0.72 |
| B3 | 1 | 0.562 0.322 0.677 | 3 | 0.566 | +2.434 | 1.19 | 0.66 |
| B4 | 1 | 0.013 0.668 0.350 | 3 | 0.561 | +2.439 | 1.14 | 0.65 |
| B5 | 1 | 0.991 0.307 0.965 | 3 | 0.576 | +2.425 | 1.51 | 0.71 |
| B6 | 1 | 0.114 0.866 0.846 | 3 | 0.598 | +2.402 | 1.64 | 0.73 |
| B7 | 1 | 0.637 0.385 0.116 | 3 | 0.588 | +2.412 | 1.62 | 0.73 |
| B8 | 1 | 0.868 0.620 0.910 | 3 | 0.567 | +2.433 | 1.17 | 0.65 |
| B9 | 1 | 0.880 0.376 0.453 | 3 | 0.593 | +2.407 | 1.59 | 0.72 |
| B10 | 1 | 0.299 0.588 0.570 | 3 | 0.605 | +2.395 | 1.60 | 0.73 |
| B11 | 1 | 0.612 0.597 0.719 | 3 | 0.608 | +2.392 | 1.69 | 0.74 |
| B12 | 1 | 0.245 0.415 0.280 | 3 | 0.590 | +2.410 | 1.59 | 0.72 |
| O1 | 1 | 0.911 0.837 0.256 | 6 | 7.586 | -1.586 | 14.65 | 1.52 |
| O2 | 1 | 0.515 0.142 0.782 | 6 | 7.621 | -1.621 | 16.59 | 1.58 |
| O3 | 1 | 0.062 0.963 0.699 | 6 | 7.514 | -1.514 | 16.07 | 1.57 |
| O4 | 1 | 0.501 0.942 0.279 | 6 | 7.245 | -1.245 | 14.43 | 1.51 |
| O5 | 1 | 0.079 0.306 0.373 | 6 | 7.575 | -1.575 | 15.08 | 1.53 |
| O6 | 1 | 0.428 0.683 0.626 | 6 | 7.614 | -1.614 | 14.64 | 1.52 |
| O7 | 1 | 0.442 0.333 0.218 | 6 | 7.618 | -1.618 | 17.55 | 1.61 |
| O8 | 1 | 0.732 0.700 0.769 | 6 | 7.624 | -1.624 | 14.48 | 1.51 |
| O9 | 1 | 0.133 0.170 0.935 | 6 | 7.631 | -1.631 | 18.61 | 1.64 |
| O10 | 1 | 0.309 0.904 0.907 | 6 | 7.606 | -1.606 | 14.61 | 1.52 |
| O11 | 1 | 0.658 0.420 0.759 | 6 | 7.614 | -1.614 | 15.68 | 1.55 |
| O12 | 1 | 0.205 0.589 0.254 | 6 | 7.562 | -1.562 | 13.59 | 1.48 |
| O13 | 1 | 0.826 0.551 0.413 | 6 | 7.614 | -1.614 | 14.37 | 1.51 |
| O14 | 1 | 0.352 0.415 0.597 | 6 | 7.612 | -1.612 | 15.94 | 1.56 |
| O15 | 1 | 0.038 0.474 0.899 | 6 | 7.616 | -1.616 | 16.36 | 1.57 |
| O16 | 1 | 0.674 0.558 0.049 | 6 | 7.492 | -1.492 | 13.57 | 1.48 |
| O17 | 1 | 0.801 0.260 0.080 | 6 | 7.605 | -1.605 | 17.16 | 1.60 |
| O18 | 1 | 0.976 0.746 0.947 | 6 | 7.614 | -1.614 | 15.52 | 1.55 |
| O19 | 1 | 0.747 0.266 0.564 | 6 | 7.613 | -1.613 | 14.55 | 1.51 |
| O20 | 1 | 0.125 0.689 0.479 | 6 | 7.574 | -1.574 | 13.07 | 1.46 |
| O21 | 1 | 0.764 0.993 0.442 | 6 | 7.508 | -1.508 | 16.03 | 1.56 |

For an error bar the charges were found again in r²SCAN with lighter settings: 500 eV, a 2×2×2 mesh, a grid of 80×120×128 points and no rVV10.

```
* Integrated atomic properties
# Integrable properties 1 to 4
# Id   cp   ncp   Name  Z   mult     Volume            Pop             Lap          electrons
  1    1    1      B    5   --   1.03679923E+01  2.57662478E+00  1.20318118E-01  5.84039594E-01
  2    2    2      B    5   --   1.09425423E+01  2.60742101E+00 -3.39891071E-02  6.19895941E-01
  3    3    3      B    5   --   8.14240567E+00  2.56543478E+00  1.05201074E-02  5.72984806E-01
  4    4    4      B    5   --   7.78893641E+00  2.57953263E+00  1.44042272E-01  5.67981965E-01
  5    5    5      B    5   --   1.03791239E+01  2.57432591E+00  6.92937920E-02  5.85351985E-01
  6    6    6      B    5   --   1.13269515E+01  2.60733987E+00  1.44056702E-01  6.09492622E-01
  7    7    7      B    5   --   1.11050100E+01  2.61035412E+00  1.40467590E-01  5.97839663E-01
  8    8    8      B    5   --   7.99254274E+00  2.55912381E+00 -3.06532768E-02  5.73614284E-01
  9    9    9      B    5   --   1.09225725E+01  2.59721832E+00  1.89050529E-01  6.04344301E-01
  10   10   10     B    5   --   1.09297404E+01  2.61045230E+00  1.11000640E-01  6.14714417E-01
  11   11   11     B    5   --   1.15925249E+01  2.61401809E+00  1.15426328E-01  6.17491039E-01
  12   12   12     B    5   --   1.09230521E+01  2.58878302E+00  3.44430334E-02  5.99904124E-01
  13   13   13     O    8   --   9.86948081E+01  9.59762390E+00 -6.89817800E-01  7.58001003E+00
  14   14   14     O    8   --   1.11696865E+02  9.68884111E+00  7.43021370E-02  7.61577253E+00
  15   15   15     O    8   --   1.08486645E+02  9.51118493E+00  1.62620149E+00  7.51121908E+00
  16   16   16     O    8   --   9.72425051E+01  9.30377212E+00  1.15789335E+00  7.24369053E+00
  17   17   17     O    8   --   1.01679607E+02  9.55138956E+00  1.68036844E+00  7.56997635E+00
  18   18   18     O    8   --   9.86415043E+01  9.63954793E+00 -3.35281171E-01  7.60796863E+00
  19   19   19     O    8   --   1.18330954E+02  9.62677530E+00  6.35485176E-02  7.61193725E+00
  20   20   20     O    8   --   9.76211327E+01  9.58920047E+00  3.07573830E-01  7.61969562E+00
  21   21   21     O    8   --   1.25202473E+02  9.58814926E+00  1.00960107E+00  7.62414193E+00
  22   22   22     O    8   --   9.85121962E+01  9.57964912E+00 -4.41645412E-01  7.60027204E+00
  23   23   23     O    8   --   1.05721905E+02  9.57396636E+00 -4.13156193E-02  7.60859450E+00
  24   24   24     O    8   --   9.17171415E+01  9.51185481E+00  7.19538167E-02  7.55804882E+00
  25   25   25     O    8   --   9.68032878E+01  9.75508183E+00 -5.31839903E-02  7.60717463E+00
  26   26   26     O    8   --   1.07516484E+02  9.60247752E+00 -6.51789582E-02  7.60626740E+00
  27   27   27     O    8   --   1.10232571E+02  9.76522144E+00 -1.71270556E-01  7.60993808E+00
  28   28   28     O    8   --   9.14954904E+01  9.53248047E+00 -1.93430150E-02  7.48930647E+00
  29   29   29     O    8   --   1.16147508E+02  9.60013897E+00 -1.75585905E-01  7.59880513E+00
  30   30   30     O    8   --   1.04730924E+02  9.61638142E+00  6.59740134E-02  7.60841460E+00
  31   31   31     O    8   --   9.79706237E+01  9.65915102E+00  5.19871190E-02  7.60727669E+00
  32   32   32     O    8   --   8.81777303E+01  9.59903389E+00 -1.67249658E-01  7.56974114E+00
  33   33   33     O    8   --   1.08070688E+02  9.53729723E+00  5.93469494E-01  7.50424373E+00
  34   34   34     Mg   12  --   3.73021337E+01  1.01836319E+01 -9.58103951E-01  2.91759412E-01
  35   35   35     Hg   80  --   1.37475376E+02  7.40695457E+01 -4.38090215E-01  1.88148831E+01
  36   36   36     Hg   80  --   1.34662023E+02  8.32581740E+01 -4.16078375E+00  1.87932069E+01
------------------------------------------------------------------------------------------------
  Sum                            2.60654597E+03  4.00031199E+02 -1.10436105E-11  2.03999999E+02
```

critic2 took 3.5 s, reading the grids included, with 16 threads (Intel(R) Xeon(R) Processor).

Then they were found with those settings in the hybrid HSE06.

```
       N       E                     dE             d eps       ncg     rms          rms(c)
DAV:   1    -0.321164970297E+03   -0.32116E+03   -0.24700E+00  1940   0.825E+00    0.145E+00
DAV:   2    -0.321183977250E+03   -0.19007E-01   -0.15887E-01  2656   0.242E+00    0.140E+00
DAV:   3    -0.321175316222E+03    0.86610E-02   -0.23371E-02  2416   0.864E-01    0.984E-01
DAV:   4    -0.321172718907E+03    0.25973E-02   -0.88857E-03  2392   0.507E-01    0.724E-01
DAV:   5    -0.321171643052E+03    0.10759E-02   -0.14477E-03  1208   0.232E-01    0.533E-01
DAV:   6    -0.321171078265E+03    0.56479E-03   -0.12209E-03  1186   0.183E-01    0.402E-01
DAV:   7    -0.321170817720E+03    0.26055E-03   -0.58878E-04  1002   0.186E-01    0.302E-01
DAV:   8    -0.321170707832E+03    0.10989E-03   -0.57656E-04   974   0.146E-01    0.230E-01
DAV:   9    -0.321170675389E+03    0.32443E-04   -0.38474E-04   984   0.145E-01    0.176E-01
DAV:  10    -0.321170674788E+03    0.60097E-06   -0.31420E-04   946   0.108E-01    0.137E-01
DAV:  11    -0.321170684707E+03   -0.99185E-05   -0.19541E-04   940   0.996E-02    0.107E-01
DAV:  12    -0.321170695698E+03   -0.10991E-04   -0.13993E-04   922   0.719E-02    0.859E-02
DAV:  13    -0.321170704859E+03   -0.91610E-05   -0.86295E-05   922   0.634E-02    0.681E-02
DAV:  14    -0.321170711521E+03   -0.66625E-05   -0.57888E-05   916   0.458E-02
   1 F= -.32117071E+03 E0= -.32117071E+03  d E =-.310194E-30
```

```
* Integrated atomic properties
# Integrable properties 1 to 4
# Id   cp   ncp   Name  Z   mult     Volume            Pop             Lap          electrons
  1    1    1      B    5   --   1.06427898E+01  2.59226478E+00  1.16814493E-01  5.99492777E-01
  2    2    2      B    5   --   1.11536499E+01  2.62129206E+00 -2.81622751E-02  6.33682145E-01
  3    3    3      B    5   --   8.38221020E+00  2.58555632E+00  1.12064202E-02  5.92954011E-01
  4    4    4      B    5   --   8.02328598E+00  2.59993207E+00  1.36128833E-01  5.88233251E-01
  5    5    5      B    5   --   1.06579244E+01  2.59001372E+00  6.65810898E-02  6.00878439E-01
  6    6    6      B    5   --   1.15746650E+01  2.62212877E+00  1.46448902E-01  6.24126867E-01
  7    7    7      B    5   --   1.13660419E+01  2.62521133E+00  1.38678846E-01  6.12543703E-01
  8    8    8      B    5   --   8.22214628E+00  2.57828291E+00 -3.94340081E-02  5.92646409E-01
  9    9    9      B    5   --   1.11749511E+01  2.61203918E+00  1.83636508E-01  6.18993716E-01
  10   10   10     B    5   --   1.11709293E+01  2.62547459E+00  1.07429646E-01  6.29569556E-01
  11   11   11     B    5   --   1.18409959E+01  2.62884104E+00  1.14856770E-01  6.32141730E-01
  12   12   12     B    5   --   1.11796599E+01  2.60382960E+00  3.37247372E-02  6.14793567E-01
  13   13   13     O    8   --   9.88707808E+01  9.59629473E+00 -9.57999416E-01  7.57866777E+00
  14   14   14     O    8   --   1.11558433E+02  9.67774096E+00  6.24556929E-02  7.60484458E+00
  15   15   15     O    8   --   1.08618841E+02  9.51262575E+00  1.80567018E+00  7.51260289E+00
  16   16   16     O    8   --   9.78013318E+01  9.31900300E+00  9.75827133E-01  7.25921733E+00
  17   17   17     O    8   --   1.01783453E+02  9.54736162E+00  1.63849550E+00  7.56604664E+00
  18   18   18     O    8   --   9.86328634E+01  9.63250047E+00 -3.13482726E-01  7.60086582E+00
  19   19   19     O    8   --   1.18305931E+02  9.61766975E+00  5.77700406E-02  7.60319697E+00
  20   20   20     O    8   --   9.73705042E+01  9.57931749E+00  3.06993044E-01  7.60978036E+00
  21   21   21     O    8   --   1.25192069E+02  9.57820753E+00  1.36467145E+00  7.61445086E+00
  22   22   22     O    8   --   9.84689687E+01  9.57432625E+00 -4.55803894E-01  7.59487194E+00
  23   23   23     O    8   --   1.05568445E+02  9.56474851E+00 -3.39806264E-02  7.59942075E+00
  24   24   24     O    8   --   9.17111852E+01  9.50695984E+00  7.20250682E-02  7.55319784E+00
  25   25   25     O    8   --   9.68746869E+01  9.74875522E+00 -6.56148671E-02  7.60099181E+00
  26   26   26     O    8   --   1.07536894E+02  9.59377316E+00 -6.17075182E-02  7.59768314E+00
  27   27   27     O    8   --   1.10204793E+02  9.75615865E+00 -1.79006811E-01  7.60115622E+00
  28   28   28     O    8   --   9.15663591E+01  9.53048820E+00 -3.50320976E-02  7.48733832E+00
  29   29   29     O    8   --   1.16129384E+02  9.59166424E+00 -1.32746391E-01  7.59059971E+00
  30   30   30     O    8   --   1.04773297E+02  9.61059745E+00  6.67904356E-02  7.60267358E+00
  31   31   31     O    8   --   9.77533139E+01  9.64949374E+00  4.14244723E-02  7.59770953E+00
  32   32   32     O    8   --   8.81845011E+01  9.59570680E+00 -7.55298879E-01  7.56631034E+00
  33   33   33     O    8   --   1.08313409E+02  9.54280857E+00  7.07301086E-01  7.50954728E+00
  34   34   34     Mg   12  --   3.74325084E+01  1.01883747E+01 -9.58435366E-01  2.95856750E-01
  35   35   35     Hg   80  --   1.35647975E+02  7.40224326E+01 -4.63567916E-01  1.87681068E+01
  36   36   36     Hg   80  --   1.32856794E+02  8.32092592E+01 -3.67465755E+00  1.87448059E+01
------------------------------------------------------------------------------------------------
  Sum                            2.60654597E+03  4.00031135E+02 -7.59481367E-12  2.03999999E+02
```

The error bar is the root of the sum of the squares of the two changes in each element's mean. It covers the settings and the choice between these two functionals, and not the choice of how to divide space.

| Element | First run (e) | Lighter settings (e) | HSE06 (e) | ± |
| --- | --- | --- | --- | --- |
| Mg | +1.709 | +1.708 | +1.704 | 0.004 |
| Hg | +1.192 | +1.196 | +1.244 | 0.048 |
| B | +2.414 | +2.404 | +2.388 | 0.019 |
| O | -1.574 | -1.569 | -1.564 | 0.007 |

Hirshfeld's rule divides space otherwise. It shares the density at each point among the atoms in proportion to their free, neutral densities, and usually gives smaller charges. Here it was applied to the smooth valence density of the first run.

```
* Integrated atomic properties
# Integrable properties 1 to 4
# Id   cp   ncp   Name  Z   mult     Volume            Pop             Lap          electrons
  1    1    1      B    5   --   8.70749004E+01  4.68904540E+00  4.19864399E+00  2.71290261E+00
  2    2    2      B    5   --   7.65085897E+01  4.76841020E+00  4.33660892E+00  2.79436665E+00
  3    3    3      B    5   --   6.74395000E+01  4.74148151E+00  4.68550740E+00  2.76246099E+00
  4    4    4      B    5   --   6.00504386E+01  4.77283698E+00  4.76633297E+00  2.79869480E+00
  5    5    5      B    5   --   9.01456413E+01  4.69428644E+00  4.29805030E+00  2.71936731E+00
  6    6    6      B    5   --   8.15961360E+01  4.72621419E+00  4.16439539E+00  2.74407308E+00
  7    7    7      B    5   --   8.66045417E+01  4.69102953E+00  4.19113162E+00  2.72124903E+00
  8    8    8      B    5   --   6.32788542E+01  4.75489986E+00  4.70546452E+00  2.78030836E+00
  9    9    9      B    5   --   7.87291249E+01  4.70522097E+00  4.15758284E+00  2.73365701E+00
  10   10   10     B    5   --   7.37180475E+01  4.72129115E+00  4.22586995E+00  2.75262633E+00
  11   11   11     B    5   --   7.61840707E+01  4.70705992E+00  4.15178625E+00  2.73304926E+00
  12   12   12     B    5   --   8.25315060E+01  4.69900814E+00  4.20418211E+00  2.72839981E+00
  13   13   13     O    8   --   6.06131570E+01  8.24022241E+00 -2.73400482E+00  6.25619575E+00
  14   14   14     O    8   --   5.77048761E+01  8.19635277E+00 -3.02719985E+00  6.19190042E+00
  15   15   15     O    8   --   5.97354932E+01  8.34618801E+00 -2.56692429E+00  6.30046057E+00
  16   16   16     O    8   --   6.15223069E+01  8.25803961E+00 -2.21001893E+00  6.24752061E+00
  17   17   17     O    8   --   5.70852987E+01  8.21140458E+00 -2.87409958E+00  6.18791793E+00
  18   18   18     O    8   --   5.59814846E+01  8.23678010E+00 -2.87703984E+00  6.21132458E+00
  19   19   19     O    8   --   6.44176714E+01  8.20772188E+00 -2.82792662E+00  6.20243393E+00
  20   20   20     O    8   --   5.40605896E+01  8.21984212E+00 -3.03094649E+00  6.20480643E+00
  21   21   21     O    8   --   6.59782730E+01  8.20186829E+00 -2.90060536E+00  6.19581311E+00
  22   22   22     O    8   --   5.67864032E+01  8.23984188E+00 -2.87530428E+00  6.21707263E+00
  23   23   23     O    8   --   5.90703461E+01  8.23736277E+00 -2.88200089E+00  6.22032754E+00
  24   24   24     O    8   --   5.41221228E+01  8.23093531E+00 -2.82254349E+00  6.21118638E+00
  25   25   25     O    8   --   5.55131699E+01  8.24207281E+00 -2.86340636E+00  6.23154702E+00
  26   26   26     O    8   --   6.13351592E+01  8.22976038E+00 -2.82156128E+00  6.23049996E+00
  27   27   27     O    8   --   6.27040103E+01  8.24966974E+00 -2.79654463E+00  6.22918507E+00
  28   28   28     O    8   --   5.23307406E+01  8.17469535E+00 -2.84098508E+00  6.18487772E+00
  29   29   29     O    8   --   6.61831528E+01  8.23124417E+00 -2.77071419E+00  6.20748137E+00
  30   30   30     O    8   --   5.95558954E+01  8.24584576E+00 -2.80457175E+00  6.23422926E+00
  31   31   31     O    8   --   5.48414198E+01  8.22484730E+00 -2.96526330E+00  6.20313540E+00
  32   32   32     O    8   --   5.19439052E+01  8.27976391E+00 -2.86714223E+00  6.21936317E+00
  33   33   33     O    8   --   6.04514455E+01  8.32779869E+00 -2.51058323E+00  6.30164434E+00
  34   34   34     Mg   12  --   1.24232593E+02  1.15752147E+01  3.77030081E+00  1.64353575E+00
  35   35   35     Hg   80  --   1.64659108E+02  7.73780959E+01  1.48530020E+00  1.93489328E+01
  36   36   36     Hg   80  --   1.61855999E+02  7.48010873E+01  1.52822920E+00  1.93374536E+01
------------------------------------------------------------------------------------------------
  Sum                            2.60654597E+03  3.93457440E+02  1.88285831E-10  2.04000001E+02
```

critic2 took 19.0 s, reading the grids included, with 16 threads (Intel(R) Xeon(R) Processor @ 2.80GHz).

| Element | Valence | Mean N | Hirshfeld charge (e) | Bader charge (e) |
| --- | --- | --- | --- | --- |
| Mg | 2 | 1.643 | +0.357 | +1.709 |
| Hg | 20 | 19.343 | +0.657 | +1.192 |
| B | 3 | 2.748 | +0.252 | +2.414 |
| O | 6 | 6.223 | -0.223 | -1.574 |

The nominal charges are oxidation states that were assumed with the composition, and not calculated, so they need not be this structure's. Against them the mean Bader charges are Mg +1.71 for +2 (85%), Hg +1.19 for +2 (60%), B +2.41 for +3 (80%) and O -1.57 for -2 (79%).

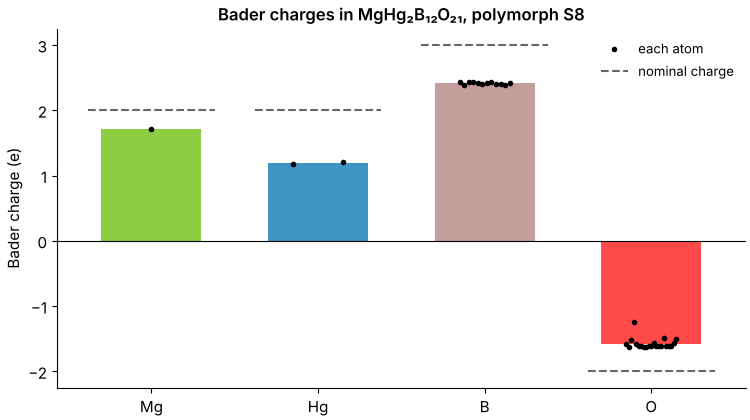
The Bader charge of each atom (dots) and each element's mean (bars), with the assumed nominal charges (dashed).

Neighbours are pairs with no third atom in the sphere that they span, and within 1.2 times either atom's nearest distance, with each distance scaled by the two covalent radii. A contact with under a fifth of the density of the densest one between the same elements is left out, as is one whose line dips twice. Along each pair's straight line the density of all electrons was interpolated, and its least value found. That lies close to the bond critical point of an unbent bond. It is low where closed shells touch, and higher where electrons are shared. Its place divides the distance into two radii.

| Pair | Distance (Å) | In the cell | Least density (e/Å³) | First radius (Å) | Second radius (Å) |
| --- | --- | --- | --- | --- | --- |
| B1–O9 | 1.333 | 1 | 1.483 | 0.44 | 0.89 |
| B2–O21 | 1.335 | 1 | 1.565 | 0.44 | 0.89 |
| B9–O19 | 1.339 | 1 | 1.543 | 0.44 | 0.90 |
| B5–O15 | 1.345 | 1 | 1.522 | 0.44 | 0.90 |
| B6–O3 | 1.347 | 1 | 1.514 | 0.44 | 0.90 |
| B10–O14 | 1.349 | 1 | 1.503 | 0.45 | 0.90 |
| B12–O12 | 1.349 | 1 | 1.501 | 0.45 | 0.90 |
| B9–O13 | 1.351 | 1 | 1.499 | 0.45 | 0.91 |
| B1–O2 | 1.354 | 1 | 1.474 | 0.45 | 0.91 |
| B5–O9 | 1.354 | 1 | 1.395 | 0.45 | 0.91 |
| B10–O20 | 1.355 | 1 | 1.461 | 0.45 | 0.91 |
| B7–O17 | 1.357 | 1 | 1.488 | 0.45 | 0.91 |
| B6–O18 | 1.358 | 1 | 1.450 | 0.45 | 0.91 |
| B11–O11 | 1.358 | 1 | 1.470 | 0.45 | 0.91 |
| B12–O7 | 1.361 | 1 | 1.429 | 0.45 | 0.91 |
| B7–O7 | 1.362 | 1 | 1.421 | 0.45 | 0.91 |
| B11–O6 | 1.374 | 1 | 1.405 | 0.45 | 0.92 |
| B7–O16 | 1.378 | 1 | 1.375 | 0.45 | 0.92 |
| B11–O8 | 1.379 | 1 | 1.395 | 0.46 | 0.92 |
| B12–O5 | 1.388 | 1 | 1.354 | 0.46 | 0.93 |
| B5–O17 | 1.391 | 1 | 1.349 | 0.46 | 0.93 |
| B10–O6 | 1.391 | 1 | 1.346 | 0.46 | 0.93 |
| B2–O1 | 1.394 | 1 | 1.349 | 0.46 | 0.93 |
| B1–O10 | 1.398 | 1 | 1.342 | 0.46 | 0.94 |
| B9–O5 | 1.403 | 1 | 1.292 | 0.46 | 0.94 |
| B2–O4 | 1.404 | 1 | 1.305 | 0.46 | 0.94 |
| B6–O10 | 1.410 | 1 | 1.258 | 0.47 | 0.94 |
| B8–O18 | 1.419 | 1 | 1.248 | 0.47 | 0.95 |
| B8–O15 | 1.436 | 1 | 1.206 | 0.46 | 0.98 |
| B4–O1 | 1.439 | 1 | 1.192 | 0.46 | 0.98 |
| B3–O14 | 1.450 | 1 | 1.166 | 0.46 | 0.99 |
| B3–O11 | 1.454 | 1 | 1.151 | 0.47 | 0.99 |
| B4–O20 | 1.465 | 1 | 1.087 | 0.47 | 1.00 |
| B4–O13 | 1.465 | 1 | 1.109 | 0.47 | 1.00 |
| B8–O8 | 1.483 | 1 | 1.067 | 0.47 | 1.01 |
| B3–O19 | 1.485 | 1 | 1.052 | 0.48 | 1.01 |
| B4–O12 | 1.495 | 1 | 1.014 | 0.48 | 1.02 |
| B3–O2 | 1.502 | 1 | 0.982 | 0.48 | 1.02 |
| B8–O16 | 1.553 | 1 | 0.866 | 0.50 | 1.06 |
| Hg1–O4 | 2.100 | 1 | 0.704 | 1.13 | 0.97 |
| Hg1–O16 | 2.167 | 1 | 0.586 | 1.15 | 1.02 |
| Hg2–O4 | 2.181 | 1 | 0.571 | 1.16 | 1.03 |
| Hg2–O3 | 2.311 | 1 | 0.414 | 1.22 | 1.09 |
| Hg2–O21 | 2.407 | 1 | 0.355 | 1.28 | 1.13 |
| Hg1–O12 | 2.418 | 1 | 0.335 | 1.28 | 1.14 |
| Hg2–O20 | 2.440 | 1 | 0.323 | 1.29 | 1.15 |
| Hg2–O5 | 2.456 | 1 | 0.304 | 1.30 | 1.15 |
| Mg–O21 | 1.931 | 1 | 0.378 | 0.85 | 1.08 |
| Mg–O3 | 1.950 | 1 | 0.383 | 0.86 | 1.09 |
| Mg–O2 | 2.078 | 1 | 0.270 | 0.89 | 1.18 |
| Mg–O19 | 2.175 | 1 | 0.198 | 0.94 | 1.24 |
| Mg–O8 | 2.214 | 1 | 0.186 | 0.95 | 1.26 |

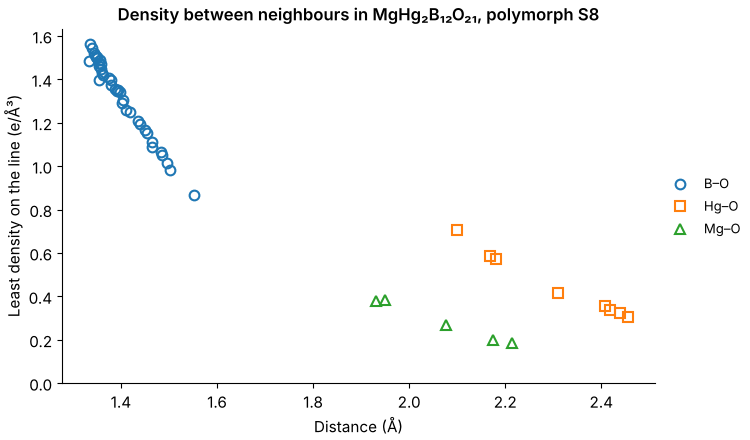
The least electron density on the straight line between each pair of neighbours, against their distance.

This is the density in e/Å³ along the densest contact of each pair of elements, against the share of the way from the first atom to the second.

| Share | B–O, 1.33 Å | Hg–O, 2.10 Å | Mg–O, 1.95 Å |
| --- | --- | --- | --- |
| 0.15 | 13.1 | 63.8 | 19.1 |
| 0.20 | 4.71 | 21.8 | 8.25 |
| 0.25 | 2.27 | 11.5 | 3.4 |
| 0.30 | 1.64 | 6.04 | 1.43 |
| 0.35 | 1.58 | 3.09 | 0.674 |
| 0.40 | 1.73 | 1.66 | 0.42 |
| 0.45 | 1.98 | 1.01 | 0.387 |
| 0.50 | 2.32 | 0.751 | 0.472 |
| 0.55 | 2.75 | 0.71 | 0.655 |
| 0.60 | 3.3 | 0.841 | 0.964 |
| 0.65 | 4.02 | 1.16 | 1.46 |
| 0.70 | 4.89 | 1.74 | 2.23 |
| 0.75 | 5.91 | 2.67 | 3.39 |
| 0.80 | 7.31 | 4.08 | 5.02 |
| 0.85 | 12.3 | 5.91 | 7.06 |

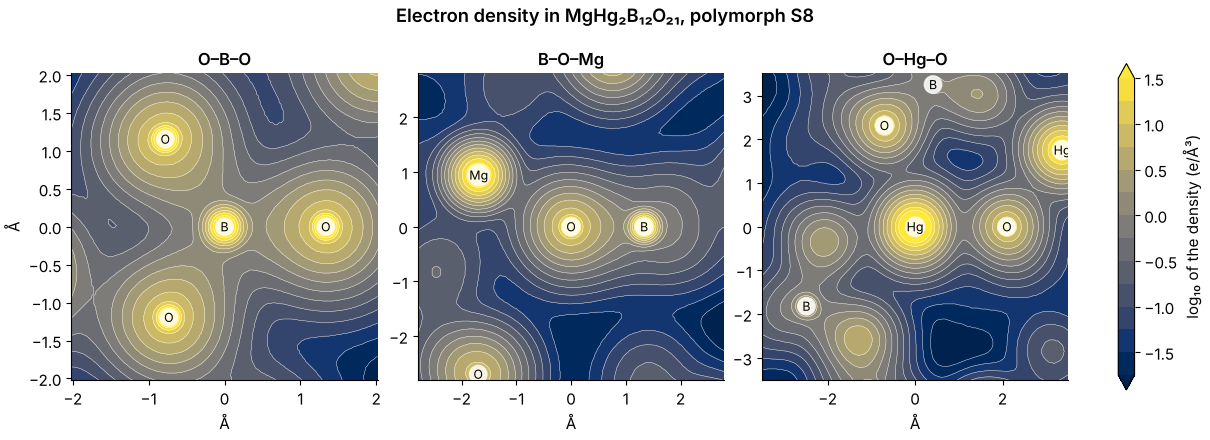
The density of all electrons in planes through O–B–O, B–O–Mg and O–Hg–O, with contours a quarter of a decade apart. Atoms within 0.35 Å of a plane are labelled.

The electron localisation function, ELF, is near 1 where electrons pair, 0.5 in a uniform gas, and near 0 between closed shells. It was found from the smooth valence orbitals on a grid of 36×50×54 points, so it is only qualitative near a nucleus, and means nothing inside the cores. These are its values along the same lines.

| Share | B–O | Hg–O | Mg–O |
| --- | --- | --- | --- |
| 0.25 | 0.47 | 0.59 | 0.10 |
| 0.30 | 0.67 | 0.54 | 0.27 |
| 0.35 | 0.80 | 0.44 | 0.47 |
| 0.40 | 0.86 | 0.32 | 0.63 |
| 0.45 | 0.88 | 0.22 | 0.73 |
| 0.50 | 0.88 | 0.18 | 0.80 |
| 0.55 | 0.88 | 0.27 | 0.84 |
| 0.60 | 0.86 | 0.49 | 0.87 |
| 0.65 | 0.82 | 0.72 | 0.88 |
| 0.70 | 0.75 | 0.82 | 0.88 |
| 0.75 | 0.64 | 0.82 | 0.86 |

| Pair | Mean ELF where the density is least |
| --- | --- |
| B–O | 0.74 |
| Hg–O | 0.15 |
| Mg–O | 0.61 |

Only the outer shell of Mg and B counts in this ELF, which raises it beside those elements even where a bond is ionic. A high value there doesn't show covalent bonding.

Its maxima above 0.6 that lie over 0.45 Å from every nucleus mark bonding pairs, lone pairs, or the closed outer shell of an anion or a cation. One this close to a heavy atom can lie inside its core. In a void with almost no density the function is unreliable. Those over 0.5 Å beyond the nearest atom's covalent radius aren't listed. This is the highest beside each site.

| Nearest site | ELF | Fractional position | Distance (Å) | Next nearest | Its distance (Å) |
| --- | --- | --- | --- | --- | --- |
| O17 | 0.91 | 0.778 0.180 0.111 | 0.65 | B7 | 1.75 |
| O7 | 0.90 | 0.444 0.260 0.241 | 0.56 | B7 | 1.66 |
| O11 | 0.90 | 0.750 0.380 0.796 | 0.64 | B11 | 1.77 |
| O6 | 0.90 | 0.417 0.760 0.611 | 0.59 | B11 | 1.71 |
| O18 | 0.90 | 0.000 0.720 0.019 | 0.64 | B6 | 1.73 |
| O14 | 0.90 | 0.306 0.380 0.556 | 0.64 | B10 | 1.74 |
| O15 | 0.90 | 0.944 0.540 0.907 | 0.71 | B8 | 0.73 |
| O19 | 0.90 | 0.667 0.300 0.611 | 0.67 | B3 | 0.82 |
| B11 | 0.90 | 0.528 0.640 0.667 | 0.68 | O6 | 0.70 |
| O13 | 0.90 | 0.750 0.580 0.463 | 0.65 | B9 | 1.74 |
| O5 | 0.90 | 0.167 0.360 0.333 | 0.69 | B12 | 0.70 |
| O2 | 0.90 | 0.583 0.080 0.759 | 0.66 | Mg | 1.44 |
| O8 | 0.90 | 0.806 0.660 0.833 | 0.72 | B8 | 0.77 |
| O12 | 0.90 | 0.111 0.620 0.296 | 0.68 | B4 | 0.82 |
| B8 | 0.90 | 0.917 0.680 0.926 | 0.66 | O18 | 0.76 |
| B10 | 0.89 | 0.361 0.640 0.593 | 0.68 | O6 | 0.71 |
| B1 | 0.89 | 0.306 0.000 0.889 | 0.66 | O10 | 0.74 |
| B12 | 0.89 | 0.333 0.380 0.241 | 0.65 | O7 | 0.72 |
| B9 | 0.89 | 0.806 0.320 0.500 | 0.67 | O19 | 0.68 |
| O4 | 0.89 | 0.611 0.940 0.296 | 0.66 | B2 | 0.75 |
| O1 | 0.89 | 0.972 0.760 0.296 | 0.68 | B4 | 0.77 |
| O20 | 0.89 | 0.083 0.660 0.426 | 0.68 | B4 | 0.82 |
| B6 | 0.89 | 0.056 0.800 0.889 | 0.66 | O18 | 0.72 |
| O9 | 0.89 | 0.056 0.120 0.963 | 0.62 | B5 | 1.52 |
| O16 | 0.89 | 0.750 0.580 0.981 | 0.69 | B8 | 0.88 |
| B5 | 0.89 | 0.056 0.240 0.944 | 0.68 | O9 | 0.68 |
| O3 | 0.88 | 0.944 0.960 0.685 | 0.70 | Mg | 1.26 |
| O10 | 0.88 | 0.222 0.880 0.870 | 0.71 | B6 | 0.71 |
| O21 | 0.88 | 0.750 0.960 0.389 | 0.64 | B2 | 0.70 |
| Hg2 | 0.61 | 0.194 0.980 0.500 | 0.54 | O3 | 1.81 |
| Hg1 | 0.60 | 0.472 0.720 0.185 | 0.53 | O12 | 1.90 |

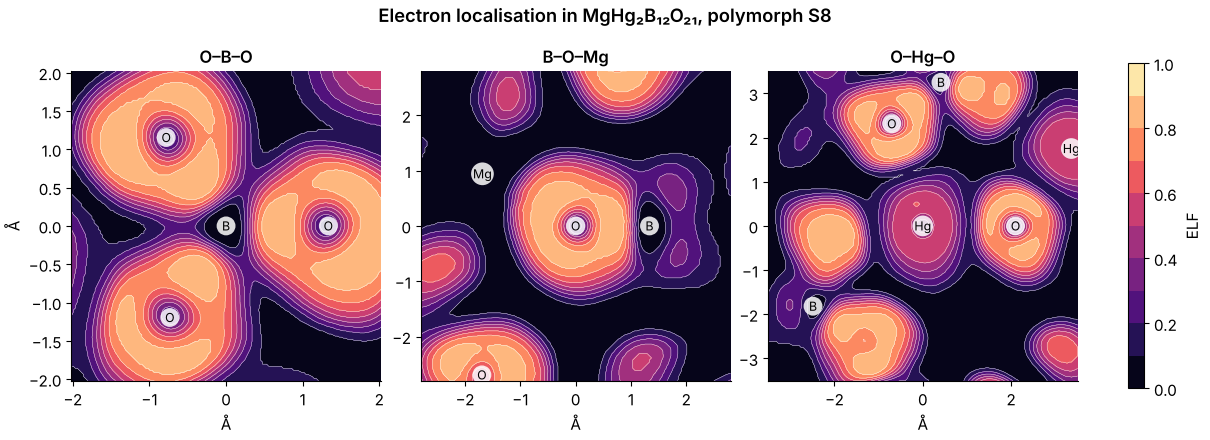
The electron localisation function of the valence electrons in planes through O–B–O, B–O–Mg and O–Hg–O. Atoms within 0.35 Å of a plane are labelled, and values inside their cores mean nothing. Any specks or ragged edges where the density is low are numerical noise.

VASP averages an electron's electrostatic energy in the smooth density over a small sphere round each nucleus. Between atoms of one element, a lower energy tends to bind the core electrons more tightly. It isn't a core level, which also feels exchange and correlation, and the true shape of the atom's own shells inside its sphere. So calculated core levels can split by more or less. These are VASP's values in eV, with the atoms in order of atomic number.

```
 average (electrostatic) potential at core
       1 -31.9388       2 -30.9617       3 -31.3255       4 -31.2777       5 -31.5813
       6 -31.2306       7 -31.9220       8 -31.4194       9 -31.5044      10 -31.2294
      11 -31.3286      12 -31.9446      13-121.0884      14-122.1023      15-120.7543
      16-121.8925      17-122.5530      18-121.8236      19-122.3320      20-121.7202
      21-122.0600      22-121.9249      23-121.3301      24-121.9942      25-121.5119
      26-121.3073      27-121.3486      28-122.5686      29-121.8749      30-121.3295
      31-121.5843      32-121.5433      33-120.7101      34 -40.5261      35 -97.6009
      36 -97.2141
```

| Site | Energy at the core (eV) | Below the element's mean (eV) | Madelung potential of the Bader charges (V) | Of the nominal charges (V) |
| --- | --- | --- | --- | --- |
| Mg | -40.526 | 0.00 | -20.35 | -24.96 |
| Hg1 | -97.601 | +0.19 | -13.00 | -20.16 |
| Hg2 | -97.214 | -0.19 | -14.17 | -21.79 |
| B1 | -31.939 | +0.47 | -34.82 | -43.06 |
| B2 | -30.962 | -0.51 | -34.44 | -45.26 |
| B3 | -31.326 | -0.15 | -33.87 | -42.03 |
| B4 | -31.278 | -0.19 | -34.09 | -42.28 |
| B5 | -31.581 | +0.11 | -34.18 | -42.52 |
| B6 | -31.231 | -0.24 | -34.66 | -43.64 |
| B7 | -31.922 | +0.45 | -32.77 | -41.40 |
| B8 | -31.419 | -0.05 | -33.98 | -42.33 |
| B9 | -31.504 | +0.03 | -32.71 | -40.92 |
| B10 | -31.229 | -0.24 | -32.44 | -40.50 |
| B11 | -31.329 | -0.14 | -32.25 | -40.34 |
| B12 | -31.945 | +0.47 | -32.69 | -40.88 |
| O1 | -121.088 | -0.60 | +23.71 | +29.63 |
| O2 | -122.102 | +0.42 | +25.91 | +31.61 |
| O3 | -120.754 | -0.93 | +20.99 | +27.11 |
| O4 | -121.892 | +0.21 | +16.71 | +25.24 |
| O5 | -122.553 | +0.87 | +26.57 | +33.65 |
| O6 | -121.824 | +0.14 | +27.40 | +34.28 |
| O7 | -122.332 | +0.65 | +27.20 | +33.47 |
| O8 | -121.720 | +0.04 | +26.24 | +32.13 |
| O9 | -122.060 | +0.38 | +27.23 | +33.42 |
| O10 | -121.925 | +0.24 | +24.85 | +31.26 |
| O11 | -121.330 | -0.35 | +27.63 | +34.15 |
| O12 | -121.994 | +0.31 | +26.07 | +33.32 |
| O13 | -121.512 | -0.17 | +28.05 | +34.79 |
| O14 | -121.307 | -0.38 | +27.57 | +34.19 |
| O15 | -121.349 | -0.33 | +27.35 | +33.59 |
| O16 | -122.569 | +0.89 | +25.16 | +33.01 |
| O17 | -121.875 | +0.19 | +26.37 | +32.36 |
| O18 | -121.329 | -0.35 | +25.02 | +31.07 |
| O19 | -121.584 | -0.10 | +25.80 | +31.58 |
| O20 | -121.543 | -0.14 | +25.90 | +32.86 |
| O21 | -120.710 | -0.97 | +20.40 | +25.97 |

The Madelung potentials are Ewald sums over point charges at the other nuclei. A higher one binds electrons more tightly, but it leaves out the atom's own charge and the shapes of its neighbours, so it need not follow small shifts. Their energy, E = ½ Σ qV, is -26.13 eV per atom with the Bader charges and -41.48 with the nominal ones.

## Thermal expansion and heat capacity of polymorph S8

The phonons here are calculated in the learned interatomic potential that was used for the structure search.

A harmonic crystal doesn't expand. A real one does because its frequencies change with strain, so that straining it can lower the phonons' free energy at the cost of some elastic energy. Two routes are taken. The first expands to first order about the static structure, which gives every direction. The second finds the least of the free energy over several volumes, which also gives the bulk modulus against temperature, but it keeps the static shape of the cell at each volume. Neither includes the change of frequency that the phonons' own amplitudes bring.

### Polymorph S8

The structure (P1, 36 atoms) was taken from DFT and relaxed again in the learned potential, since phonons need a structure at rest in the forces that are used. Its volume went from 10.729 to 10.738 Å³ per atom, a change of 0.1%, and the furthest that an atom moved within the cell was 0.066 Å. The conventional cell is then a = 5.626, b = 8.163 and c = 9.008 Å, with α = 71.5°, β = 82.5° and γ = 81.5°.

The force constants come from moving each of the 36 atoms of the primitive cell by ±0.02 Å along three axes, in a supercell of 3564 atoms. On a mesh of 10×8×6 wave vectors, which avoids Γ, the frequencies reach 48.76 THz and average 19.56 THz. The lowest is 0.16 THz, so none on this mesh is imaginary.

The softest interpolated modes were calculated again in supercells that hold their wave vectors, which are given in the conventional cell's reciprocal axes.

| q | Atoms in the supercell | Lowest mode as interpolated (THz) | Calculated directly (THz) |
| --- | --- | --- | --- |
| (−1/18, −1/18, −1/18) | 648 | 0.10i | 0.27 |

The mesh's modes are spread as follows, per atom of the crystal. Each mode is divided among the elements by their shares of its kinetic energy.

| Frequency (THz) | All | B | O | Mg | Hg |
| --- | --- | --- | --- | --- | --- |
| 0.00 to 1.63 | 0.0985 | 0.0076 | 0.0294 | 0.0011 | 0.0605 |
| 1.63 to 3.25 | 0.1925 | 0.0239 | 0.0926 | 0.0028 | 0.0732 |
| 3.25 to 4.88 | 0.1762 | 0.0239 | 0.1250 | 0.0069 | 0.0203 |
| 4.88 to 6.50 | 0.2006 | 0.0212 | 0.1569 | 0.0178 | 0.0047 |
| 6.50 to 8.13 | 0.1442 | 0.0176 | 0.1107 | 0.0129 | 0.0031 |
| 8.13 to 9.75 | 0.1116 | 0.0141 | 0.0878 | 0.0074 | 0.0023 |
| 9.75 to 11.38 | 0.1306 | 0.0192 | 0.1044 | 0.0058 | 0.0010 |
| 11.38 to 13.00 | 0.1109 | 0.0171 | 0.0782 | 0.0153 | 0.0003 |
| 13.00 to 14.63 | 0.0852 | 0.0137 | 0.0647 | 0.0063 | 0.0005 |
| 14.63 to 16.26 | 0.1110 | 0.0250 | 0.0835 | 0.0023 | 0.0002 |
| 16.26 to 17.88 | 0.0986 | 0.0281 | 0.0679 | 0.0025 | 0.0001 |
| 17.88 to 19.51 | 0.1435 | 0.0644 | 0.0783 | 0.0007 | 0.0002 |
| 19.51 to 21.13 | 0.1966 | 0.1014 | 0.0944 | 0.0006 | 0.0001 |
| 21.13 to 22.76 | 0.1145 | 0.0596 | 0.0546 | 0.0002 | 0.0000 |
| 22.76 to 24.38 | 0.0937 | 0.0136 | 0.0800 | 0.0000 | 0.0000 |
| 24.38 to 26.01 | 0.0671 | 0.0211 | 0.0459 | 0.0001 | 0.0000 |
| 26.01 to 27.64 | 0.0914 | 0.0316 | 0.0596 | 0.0002 | 0.0000 |
| 27.64 to 29.26 | 0.0818 | 0.0342 | 0.0474 | 0.0001 | 0.0000 |
| 29.26 to 30.89 | 0.0523 | 0.0225 | 0.0297 | 0.0000 | 0.0000 |
| 30.89 to 32.51 | 0.0692 | 0.0335 | 0.0356 | 0.0001 | 0.0000 |
| 32.51 to 34.14 | 0.0997 | 0.0419 | 0.0577 | 0.0000 | 0.0000 |
| 34.14 to 35.76 | 0.0170 | 0.0100 | 0.0070 | 0.0000 | 0.0000 |
| 35.76 to 37.39 | 0.0689 | 0.0474 | 0.0215 | 0.0000 | 0.0000 |
| 37.39 to 39.01 | 0.0278 | 0.0185 | 0.0093 | 0.0000 | 0.0000 |
| 39.01 to 40.64 | 0.0872 | 0.0609 | 0.0263 | 0.0000 | 0.0000 |
| 40.64 to 42.27 | 0.1120 | 0.0801 | 0.0319 | 0.0000 | 0.0000 |
| 42.27 to 43.89 | 0.1054 | 0.0738 | 0.0317 | 0.0000 | 0.0000 |
| 43.89 to 45.52 | 0.0588 | 0.0411 | 0.0177 | 0.0000 | 0.0000 |
| 45.52 to 47.14 | 0.0259 | 0.0166 | 0.0093 | 0.0000 | 0.0000 |
| 47.14 to 48.77 | 0.0273 | 0.0163 | 0.0110 | 0.0000 | 0.0000 |

#### Heat capacity and entropy

With x = hν/kT, a mode adds k·x²eˣ/(eˣ − 1)² to the heat capacity, k[x/(eˣ − 1) − ln(1 − e⁻ˣ)] to the entropy, and hν/2 + kT ln(1 − e⁻ˣ) to the free energy. These are averaged over the mesh, and given per atom. The mean square frequency is 561.07 THz², which corresponds to a Debye temperature of (h/k)·√(5⟨ν²⟩/3) = 1468 K.

| T (K) | Free energy (meV) | Energy (meV) | Entropy (k) | Cv (k) | Cv (J/(g K)) |
| --- | --- | --- | --- | --- | --- |
| 0 | 121.34 | 121.34 | 0.0000 | 0.0000 | 0.0000 |
| 30 | 121.28 | 121.48 | 0.0756 | 0.1547 | 0.0519 |
| 40 | 121.19 | 121.64 | 0.1308 | 0.2321 | 0.0780 |
| 50 | 121.06 | 121.88 | 0.1907 | 0.3078 | 0.1034 |
| 75 | 120.47 | 122.73 | 0.3495 | 0.4840 | 0.1625 |
| 100 | 119.55 | 123.95 | 0.5106 | 0.6409 | 0.2153 |
| 125 | 118.28 | 125.49 | 0.6693 | 0.7845 | 0.2635 |
| 150 | 116.67 | 127.32 | 0.8244 | 0.9196 | 0.3089 |
| 200 | 112.46 | 131.84 | 1.1239 | 1.1711 | 0.3933 |
| 250 | 107.00 | 137.38 | 1.4101 | 1.3983 | 0.4696 |
| 300 | 100.33 | 143.85 | 1.6833 | 1.6006 | 0.5376 |
| 350 | 92.51 | 151.14 | 1.9437 | 1.7782 | 0.5972 |
| 400 | 83.60 | 159.14 | 2.1915 | 1.9323 | 0.6490 |
| 450 | 73.65 | 167.76 | 2.4269 | 2.0649 | 0.6935 |
| 500 | 62.70 | 176.90 | 2.6505 | 2.1785 | 0.7317 |
| 600 | 38.05 | 196.49 | 3.0644 | 2.3584 | 0.7921 |
| 700 | 10.00 | 217.41 | 3.4384 | 2.4902 | 0.8364 |
| 800 | −21.11 | 239.31 | 3.7776 | 2.5878 | 0.8692 |
| 900 | −55.02 | 261.94 | 4.0869 | 2.6613 | 0.8938 |
| 1000 | −91.47 | 285.13 | 4.3703 | 2.7175 | 0.9127 |

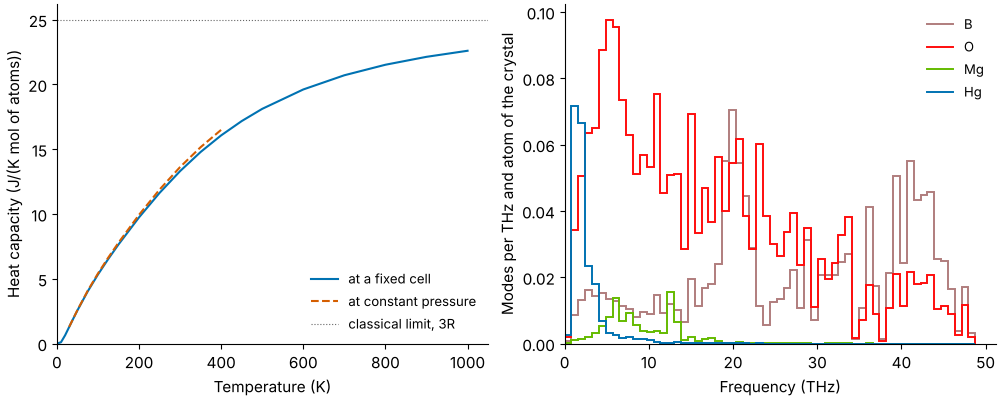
The lattice's heat capacity in S8 (left), and the density of the phonons from which it comes, divided among the elements by their shares of each mode's kinetic energy (right). The curve at constant pressure ends before the strain from warming passes 1.7% in the mean or 3% in one direction.

#### Stiffness

The cell was strained by ±0.6% in each of the six Voigt directions, with shears as engineering strains, and its atoms were relaxed each time. x, y and z are the Cartesian axes in which the conventional cell's unit vectors are a = (1.000, 0.000, 0.000), b = (0.148, 0.989, 0.000), c = (0.130, 0.301, 0.945). Stresses are in GPa, and positive in tension.

| Strain | xx | yy | zz | yz | xz | xy | Energy (meV/atom) | Largest shift (Å) |
| --- | --- | --- | --- | --- | --- | --- | --- | --- |
| +xx | 0.630 | 0.335 | 0.329 | 0.070 | −0.263 | −0.005 | 0.130 | 0.033 |
| −xx | −0.646 | −0.352 | −0.351 | −0.061 | 0.256 | −0.007 | 0.136 | 0.026 |
| +yy | 0.334 | 0.822 | 0.254 | 0.079 | −0.051 | −0.024 | 0.167 | 0.025 |
| −yy | −0.354 | −0.865 | −0.278 | −0.073 | 0.041 | 0.030 | 0.173 | 0.034 |
| +zz | 0.330 | 0.260 | 0.335 | 0.070 | −0.115 | 0.048 | 0.072 | 0.039 |
| −zz | −0.351 | −0.270 | −0.356 | −0.059 | 0.104 | −0.059 | 0.077 | 0.037 |
| +yz | 0.055 | 0.077 | 0.054 | 0.198 | −0.046 | −0.073 | 0.040 | 0.018 |
| −yz | −0.075 | −0.078 | −0.074 | −0.191 | 0.046 | 0.074 | 0.039 | 0.016 |
| +xz | −0.263 | −0.048 | −0.113 | −0.048 | 0.342 | 0.048 | 0.069 | 0.018 |
| −xz | 0.258 | 0.044 | 0.108 | 0.045 | −0.351 | −0.049 | 0.076 | 0.018 |
| +xy | 0.003 | −0.026 | 0.051 | −0.073 | 0.047 | 0.225 | 0.046 | 0.031 |
| −xy | −0.003 | 0.030 | −0.061 | 0.078 | −0.052 | −0.226 | 0.050 | 0.034 |

Each column of the stiffness is the difference between two such stresses over 0.012. So C₁₁ = (0.630 − (−0.646))/0.012 = 106.4 GPa. Making the matrix symmetric and giving it the relaxed structure's symmetry changes no entry by more than 0.3 GPa.

| C (GPa) | xx | yy | zz | yz | xz | xy |
| --- | --- | --- | --- | --- | --- | --- |
| xx | 106.4 | 57.3 | 56.7 | 10.8 | −43.3 | 0.3 |
| yy | 57.3 | 140.6 | 44.2 | 12.8 | −7.6 | −4.6 |
| zz | 56.7 | 44.2 | 57.6 | 10.7 | −18.3 | 9.1 |
| yz | 10.8 | 12.8 | 10.7 | 32.5 | −7.7 | −12.4 |
| xz | −43.3 | −7.6 | −18.3 | −7.7 | 57.8 | 8.2 |
| xy | 0.3 | −4.6 | 9.1 | −12.4 | 8.2 | 37.6 |

Its least eigenvalue is 12.9 GPa, so it resists every strain. Its inverse is the compliance S, and one over the sum of S's upper left nine entries is the static bulk modulus under even pressure, 42.2 GPa.

#### Grüneisen parameters

The force constants were calculated again in each of the twelve strained cells. A mode with eigenvector e and angular frequency ω then has γᵢ = −⟨e|∂D/∂εᵢ|e⟩/(2ω²) = −∂ln ω/∂εᵢ, where D is the dynamical matrix, and its volume parameter is the mean of γ along x, y and z. The optical modes at Γ are these. Modes within 0.005 THz share their mean. No separate long-range electric term is added to the phonons, so the splitting of longitudinal from transverse optical modes is missing at Γ and rough near it.

| Mode | THz | Mostly | γ xx | γ yy | γ zz | γ volume |
| --- | --- | --- | --- | --- | --- | --- |
| 4 | 1.34 | Hg 56% | 1.34 | −3.66 | 7.11 | 1.60 |
| 5 | 1.55 | O 50% | −0.82 | −7.13 | 8.47 | 0.17 |
| 6 | 1.77 | Hg 56% | 7.19 | 10.25 | 10.32 | 9.25 |
| 7 | 1.94 | Hg 61% | −1.69 | −1.28 | 0.42 | −0.85 |
| 8 | 2.19 | Hg 56% | −0.42 | −1.93 | 0.97 | −0.46 |
| 9 | 2.55 | O 65% | −3.04 | −1.15 | −0.85 | −1.68 |
| 10 | 2.85 | O 60% | 0.63 | 1.57 | 2.52 | 1.57 |
| 11 | 2.99 | O 52% | −0.38 | 0.74 | 1.53 | 0.63 |
| 12 | 3.46 | Hg 50% | −0.85 | 0.44 | 0.47 | 0.02 |
| 13 | 3.61 | O 63% | −0.41 | 0.74 | 0.69 | 0.34 |
| 14 | 4.17 | O 78% | −0.84 | −1.00 | −0.01 | −0.62 |
| 15 | 4.38 | O 81% | −0.62 | 0.73 | 0.04 | 0.05 |
| 16 | 4.56 | O 79% | −0.06 | −0.51 | 0.35 | −0.07 |
| 17 | 4.73 | O 84% | −0.12 | −1.36 | 1.25 | −0.08 |
| 18 | 5.00 | O 78% | −0.19 | 0.65 | 0.65 | 0.37 |
| 19 | 5.21 | O 83% | −1.92 | −0.90 | −0.85 | −1.23 |
| 20 | 5.33 | O 82% | 0.56 | 0.30 | 0.72 | 0.53 |
| 21 | 5.48 | O 85% | −0.18 | −0.24 | 0.40 | −0.01 |
| 22 | 5.86 | O 75% | 0.65 | 0.84 | 0.44 | 0.64 |
| 23 | 5.99 | O 71% | −0.44 | 0.74 | −0.49 | −0.06 |
| 24 | 6.35 | O 73% | 0.53 | 2.37 | 0.56 | 1.15 |
| 25 | 6.59 | O 84% | 0.17 | 1.17 | 0.47 | 0.60 |
| 26 | 7.14 | O 91% | 0.20 | −0.29 | 0.44 | 0.12 |
| 27 | 7.36 | O 65% | 0.35 | 1.80 | 0.18 | 0.78 |
| 28 | 7.70 | O 80% | 0.77 | 0.43 | 0.83 | 0.68 |
| 29 | 8.16 | O 60% | 0.80 | 1.61 | 0.66 | 1.02 |
| 30 | 8.40 | O 76% | 0.34 | 0.84 | 0.13 | 0.43 |
| 31 | 8.67 | O 86% | 0.61 | 0.53 | 0.27 | 0.47 |
| 32 | 8.96 | O 79% | 0.95 | 0.60 | 1.38 | 0.97 |
| 33 | 9.63 | O 82% | 0.38 | 0.74 | 0.29 | 0.47 |
| 34 | 9.89 | O 80% | 0.65 | 0.14 | 0.78 | 0.52 |
| 35 | 10.18 | O 76% | 0.36 | 0.46 | 0.60 | 0.47 |
| 36 | 10.49 | O 82% | 0.52 | 0.68 | 0.97 | 0.73 |
| 37 | 10.78 | O 80% | 0.15 | 0.57 | 0.31 | 0.34 |
| 38 | 11.06 | O 82% | 0.22 | 0.50 | 0.21 | 0.31 |
| 39 | 11.76 | O 84% | 0.08 | 0.48 | 0.22 | 0.26 |
| 40 | 12.31 | O 79% | 0.19 | 0.45 | 0.11 | 0.25 |
| 41 | 12.55 | O 54% | 0.43 | 0.47 | 0.77 | 0.56 |
| 42 | 12.62 | O 64% | 0.42 | 0.60 | 0.63 | 0.55 |
| 43 | 13.53 | O 64% | 0.08 | 1.26 | 0.45 | 0.60 |
| 44 | 13.80 | O 82% | 0.14 | 0.40 | 0.16 | 0.24 |
| 45 | 14.44 | O 81% | 0.36 | 0.77 | 0.05 | 0.39 |
| 46 | 14.72 | O 72% | 0.20 | 0.47 | 0.18 | 0.28 |
| 47 | 15.16 | O 77% | 0.09 | 0.32 | 0.24 | 0.22 |
| 48 | 15.56 | O 71% | 0.19 | 0.45 | 0.09 | 0.25 |
| 49 | 15.59 | O 75% | 0.12 | 0.28 | 0.17 | 0.19 |
| 50 | 16.61 | O 70% | 0.03 | 0.16 | 0.23 | 0.14 |
| 51 | 16.90 | O 74% | 0.25 | 0.37 | 0.18 | 0.27 |
| 52 | 17.01 | O 70% | −0.07 | 0.44 | 0.15 | 0.17 |
| 53 | 17.82 | O 70% | 0.33 | 0.26 | 0.33 | 0.31 |
| 54 | 18.19 | O 64% | 0.00 | 0.04 | 0.11 | 0.05 |
| 55 | 18.40 | O 81% | 0.14 | 0.40 | 0.15 | 0.23 |
| 56 | 18.78 | O 51% | 0.11 | 0.13 | 0.01 | 0.08 |
| 57 | 18.98 | B 69% | −0.15 | 0.00 | −0.16 | −0.10 |
| 58 | 19.44 | B 67% | −0.16 | 0.08 | −0.11 | −0.06 |
| 59 | 19.94 | O 50% | −0.05 | 0.06 | −0.04 | −0.01 |
| 60 | 20.14 | B 61% | 0.02 | 0.01 | −0.12 | −0.03 |
| 61 | 20.21 | B 64% | 0.00 | 0.00 | −0.14 | −0.05 |
| 62 | 20.33 | B 59% | −0.03 | −0.05 | −0.06 | −0.05 |
| 63 | 20.54 | B 57% | −0.08 | 0.03 | −0.10 | −0.05 |
| 64 | 20.89 | O 75% | 0.35 | 0.40 | 0.12 | 0.29 |
| 65 | 21.08 | B 63% | 0.00 | −0.03 | −0.10 | −0.04 |
| 66 | 21.20 | B 50% | 0.23 | 0.17 | 0.01 | 0.14 |
| 67 | 21.45 | O 59% | 0.15 | 0.11 | 0.03 | 0.10 |
| 68 | 21.71 | B 57% | 0.20 | 0.20 | 0.00 | 0.13 |
| 69 | 22.67 | O 71% | 0.36 | 0.48 | 0.19 | 0.34 |
| 70 | 22.98 | O 57% | 0.16 | 0.46 | 0.00 | 0.21 |
| 71 | 23.52 | O 96% | 0.16 | 0.22 | 0.15 | 0.18 |
| 72 | 23.73 | O 92% | 0.37 | 0.36 | 0.16 | 0.29 |
| 73 | 24.47 | O 71% | 0.42 | 0.39 | 0.30 | 0.37 |
| 74 | 25.21 | O 63% | 0.42 | 0.58 | 0.17 | 0.39 |
| 75 | 25.67 | O 71% | 0.41 | 0.30 | 0.23 | 0.31 |
| 76 | 26.39 | O 68% | 0.51 | 0.54 | 0.25 | 0.43 |
| 77 | 26.87 | O 71% | 0.48 | 0.55 | 0.26 | 0.43 |
| 78 | 27.27 | B 55% | 0.72 | 0.45 | 0.42 | 0.53 |
| 79 | 28.18 | O 76% | 0.43 | 0.41 | 0.17 | 0.34 |
| 80 | 28.48 | O 69% | 0.70 | 0.43 | 0.42 | 0.52 |
| 81 | 28.94 | B 61% | 0.47 | 0.54 | 0.22 | 0.41 |
| 82 | 30.09 | O 53% | 0.37 | 0.14 | 0.24 | 0.25 |
| 83 | 30.56 | O 55% | 0.38 | 0.16 | 0.25 | 0.26 |
| 84 | 31.03 | B 50% | 0.35 | 0.28 | 0.31 | 0.31 |
| 85 | 31.98 | O 58% | 0.45 | 0.55 | 0.32 | 0.44 |
| 86 | 32.57 | B 55% | 0.18 | 0.44 | 0.08 | 0.24 |
| 87 | 33.09 | O 67% | 0.39 | 0.54 | 0.25 | 0.39 |
| 88 | 33.56 | O 60% | 0.34 | 0.29 | 0.15 | 0.26 |
| 89 | 33.85 | O 59% | 0.04 | 0.29 | 0.07 | 0.13 |
| 90 | 35.59 | B 58% | 0.46 | 0.35 | 0.39 | 0.40 |
| 91 | 35.84 | B 72% | 0.55 | 0.43 | 0.14 | 0.37 |
| 92 | 36.32 | B 73% | 0.11 | 0.40 | 0.07 | 0.19 |
| 93 | 38.19 | B 66% | 0.71 | 0.17 | 0.51 | 0.47 |
| 94 | 39.35 | B 68% | 0.61 | 0.32 | 0.37 | 0.43 |
| 95 | 39.50 | B 65% | 0.28 | 0.21 | 0.16 | 0.21 |
| 96 | 39.62 | B 72% | 0.29 | 0.34 | 0.19 | 0.27 |
| 97 | 40.70 | B 68% | 0.43 | 0.40 | 0.32 | 0.39 |
| 98 | 40.80 | B 75% | 0.35 | 0.38 | 0.32 | 0.35 |
| 99 | 41.11 | B 73% | 0.54 | 0.35 | 0.44 | 0.44 |
| 100 | 41.67 | B 72% | 0.30 | 0.42 | 0.30 | 0.34 |
| 101 | 42.25 | B 69% | 0.46 | 0.42 | 0.24 | 0.37 |
| 102 | 42.65 | B 76% | 0.64 | 0.47 | 0.46 | 0.52 |
| 103 | 43.13 | B 65% | 0.58 | 0.43 | 0.36 | 0.46 |
| 104 | 43.44 | B 69% | 0.48 | 0.33 | 0.34 | 0.38 |
| 105 | 43.96 | B 75% | 0.29 | 0.39 | 0.17 | 0.28 |
| 106 | 44.71 | B 69% | 0.42 | 0.34 | 0.32 | 0.36 |
| 107 | 46.15 | B 63% | 0.45 | 0.45 | 0.20 | 0.36 |
| 108 | 46.97 | B 59% | 0.64 | 0.51 | 0.28 | 0.48 |

Over the whole mesh, with the branches numbered by frequency at each wave vector:

| Branch | Range (THz) | Mean γ | Its standard deviation | Heat capacity at 300 K (k) | Mostly |
| --- | --- | --- | --- | --- | --- |
| 1 | 0.16 to 1.22 | 0.98 | 2.03 | 0.998 | Hg 70% |
| 2 | 0.35 to 1.45 | 0.75 | 2.22 | 0.997 | Hg 56% |
| 3 | 0.62 to 1.65 | 0.84 | 1.42 | 0.996 | Hg 60% |
| 4 | 1.36 to 1.82 | 1.77 | 1.80 | 0.994 | Hg 61% |
| 5 | 1.54 to 1.93 | 2.11 | 1.54 | 0.993 | Hg 60% |
| 6 | 1.76 to 2.09 | 1.52 | 1.58 | 0.992 | Hg 59% |
| 7 | 1.95 to 2.40 | 0.36 | 0.95 | 0.990 | O 51% |
| 8 | 2.20 to 2.67 | −0.28 | 0.68 | 0.987 | O 55% |
| 9 | 2.48 to 2.90 | 0.10 | 0.72 | 0.985 | O 60% |
| 10 | 2.60 to 3.30 | 0.51 | 0.64 | 0.982 | O 62% |
| 11 | 3.00 to 3.53 | 0.34 | 0.50 | 0.978 | O 64% |
| 12 | 3.30 to 3.71 | 0.21 | 0.40 | 0.974 | O 63% |
| 13 | 3.55 to 4.06 | 0.00 | 0.43 | 0.970 | O 65% |
| 14 | 3.86 to 4.28 | 0.15 | 0.54 | 0.965 | O 73% |
| 15 | 4.11 to 4.53 | −0.16 | 0.66 | 0.961 | O 75% |
| 16 | 4.29 to 4.80 | −0.22 | 0.53 | 0.957 | O 78% |
| 17 | 4.52 to 5.00 | 0.10 | 0.46 | 0.952 | O 78% |
| 18 | 4.80 to 5.18 | −0.09 | 0.46 | 0.948 | O 80% |
| 19 | 4.97 to 5.35 | 0.24 | 0.38 | 0.944 | O 79% |
| 20 | 5.30 to 5.67 | 0.20 | 0.48 | 0.939 | O 79% |
| 21 | 5.49 to 5.90 | −0.04 | 0.42 | 0.933 | O 82% |
| 22 | 5.74 to 6.14 | 0.43 | 0.46 | 0.929 | O 74% |
| 23 | 5.96 to 6.39 | 0.46 | 0.30 | 0.924 | O 76% |
| 24 | 6.11 to 6.62 | 0.67 | 0.35 | 0.918 | O 77% |
| 25 | 6.34 to 6.93 | 0.49 | 0.21 | 0.912 | O 79% |
| 26 | 6.75 to 7.22 | 0.53 | 0.24 | 0.902 | O 78% |
| 27 | 7.04 to 7.48 | 0.57 | 0.19 | 0.895 | O 78% |
| 28 | 7.27 to 7.80 | 0.63 | 0.12 | 0.887 | O 77% |
| 29 | 7.66 to 8.25 | 0.74 | 0.11 | 0.876 | O 72% |
| 30 | 7.96 to 8.46 | 0.78 | 0.16 | 0.868 | O 73% |
| 31 | 8.54 to 8.95 | 0.74 | 0.18 | 0.852 | O 81% |
| 32 | 8.82 to 9.28 | 0.69 | 0.16 | 0.842 | O 80% |
| 33 | 9.29 to 9.73 | 0.60 | 0.14 | 0.829 | O 78% |
| 34 | 9.59 to 9.96 | 0.39 | 0.12 | 0.818 | O 82% |
| 35 | 9.96 to 10.42 | 0.56 | 0.14 | 0.805 | O 78% |
| 36 | 10.35 to 10.91 | 0.44 | 0.11 | 0.788 | O 79% |
| 37 | 10.77 to 11.16 | 0.39 | 0.08 | 0.779 | O 80% |
| 38 | 11.04 to 11.42 | 0.39 | 0.07 | 0.771 | O 81% |
| 39 | 11.44 to 11.81 | 0.38 | 0.06 | 0.754 | O 79% |
| 40 | 11.97 to 12.40 | 0.37 | 0.06 | 0.736 | O 78% |
| 41 | 12.46 to 12.84 | 0.48 | 0.08 | 0.719 | O 58% |
| 42 | 12.63 to 13.06 | 0.47 | 0.08 | 0.711 | O 67% |
| 43 | 13.12 to 13.63 | 0.41 | 0.14 | 0.691 | O 73% |
| 44 | 13.49 to 13.90 | 0.35 | 0.08 | 0.680 | O 77% |
| 45 | 14.04 to 14.52 | 0.42 | 0.08 | 0.659 | O 79% |
| 46 | 14.62 to 14.98 | 0.27 | 0.06 | 0.640 | O 76% |
| 47 | 14.93 to 15.25 | 0.22 | 0.06 | 0.629 | O 76% |
| 48 | 15.19 to 15.72 | 0.22 | 0.05 | 0.617 | O 75% |
| 49 | 15.66 to 16.09 | 0.26 | 0.07 | 0.598 | O 73% |
| 50 | 16.28 to 16.77 | 0.17 | 0.04 | 0.576 | O 74% |
| 51 | 16.77 to 17.15 | 0.18 | 0.04 | 0.560 | O 69% |
| 52 | 17.03 to 17.58 | 0.14 | 0.05 | 0.547 | O 64% |
| 53 | 17.44 to 18.06 | 0.22 | 0.07 | 0.529 | O 67% |
| 54 | 17.91 to 18.43 | 0.18 | 0.07 | 0.516 | O 71% |
| 55 | 18.33 to 18.80 | 0.16 | 0.05 | 0.505 | O 67% |
| 56 | 18.65 to 19.00 | 0.03 | 0.07 | 0.492 | O 50% |
| 57 | 18.96 to 19.22 | −0.08 | 0.06 | 0.486 | B 61% |
| 58 | 19.29 to 19.65 | −0.06 | 0.08 | 0.472 | B 67% |
| 59 | 19.56 to 19.98 | −0.01 | 0.06 | 0.462 | B 59% |
| 60 | 19.80 to 20.17 | 0.01 | 0.08 | 0.454 | B 58% |
| 61 | 20.00 to 20.30 | 0.03 | 0.07 | 0.449 | B 53% |
| 62 | 20.19 to 20.53 | 0.01 | 0.07 | 0.442 | O 50% |
| 63 | 20.35 to 20.74 | 0.01 | 0.04 | 0.435 | B 52% |
| 64 | 20.71 to 20.97 | 0.16 | 0.07 | 0.425 | O 60% |
| 65 | 20.87 to 21.24 | 0.14 | 0.09 | 0.419 | O 53% |
| 66 | 21.10 to 21.45 | 0.06 | 0.05 | 0.412 | B 54% |
| 67 | 21.39 to 21.85 | 0.03 | 0.04 | 0.402 | B 54% |
| 68 | 21.75 to 22.35 | 0.10 | 0.03 | 0.389 | B 51% |
| 69 | 22.25 to 22.90 | 0.16 | 0.07 | 0.374 | O 51% |
| 70 | 22.90 to 23.24 | 0.37 | 0.04 | 0.358 | O 76% |
| 71 | 23.47 to 23.56 | 0.19 | 0.01 | 0.345 | O 94% |
| 72 | 23.57 to 23.75 | 0.26 | 0.02 | 0.341 | O 92% |
| 73 | 24.17 to 24.66 | 0.37 | 0.02 | 0.319 | O 73% |
| 74 | 24.92 to 25.43 | 0.39 | 0.02 | 0.300 | O 67% |
| 75 | 25.65 to 26.16 | 0.45 | 0.08 | 0.280 | O 65% |
| 76 | 26.17 to 26.70 | 0.44 | 0.07 | 0.269 | O 67% |
| 77 | 26.70 to 27.24 | 0.44 | 0.05 | 0.257 | O 69% |
| 78 | 27.12 to 27.42 | 0.41 | 0.08 | 0.249 | O 60% |
| 79 | 27.73 to 28.40 | 0.42 | 0.04 | 0.230 | O 69% |
| 80 | 28.44 to 28.98 | 0.37 | 0.05 | 0.218 | O 57% |
| 81 | 28.89 to 29.45 | 0.41 | 0.04 | 0.211 | B 52% |
| 82 | 29.79 to 30.50 | 0.31 | 0.04 | 0.191 | O 63% |
| 83 | 30.50 to 30.96 | 0.26 | 0.04 | 0.179 | B 50% |
| 84 | 30.98 to 31.54 | 0.35 | 0.05 | 0.170 | B 52% |
| 85 | 31.70 to 32.35 | 0.32 | 0.06 | 0.158 | O 55% |
| 86 | 32.33 to 32.83 | 0.33 | 0.06 | 0.150 | O 54% |
| 87 | 32.77 to 33.21 | 0.32 | 0.08 | 0.144 | O 58% |
| 88 | 33.46 to 33.72 | 0.26 | 0.01 | 0.136 | O 64% |
| 89 | 33.82 to 34.26 | 0.17 | 0.02 | 0.130 | O 53% |
| 90 | 35.54 to 36.00 | 0.33 | 0.05 | 0.108 | B 64% |
| 91 | 35.85 to 36.51 | 0.34 | 0.03 | 0.103 | B 72% |
| 92 | 36.34 to 37.08 | 0.25 | 0.04 | 0.098 | B 67% |
| 93 | 38.17 to 38.81 | 0.44 | 0.03 | 0.082 | B 67% |
| 94 | 39.06 to 39.52 | 0.38 | 0.04 | 0.074 | B 71% |
| 95 | 39.44 to 39.79 | 0.37 | 0.06 | 0.071 | B 71% |
| 96 | 39.66 to 40.44 | 0.25 | 0.04 | 0.068 | B 68% |
| 97 | 40.52 to 40.92 | 0.38 | 0.03 | 0.063 | B 70% |
| 98 | 40.83 to 41.19 | 0.36 | 0.03 | 0.061 | B 74% |
| 99 | 41.10 to 41.79 | 0.38 | 0.02 | 0.058 | B 71% |
| 100 | 41.68 to 42.07 | 0.36 | 0.02 | 0.055 | B 71% |
| 101 | 42.15 to 42.61 | 0.44 | 0.04 | 0.052 | B 72% |
| 102 | 42.55 to 43.14 | 0.45 | 0.03 | 0.050 | B 70% |
| 103 | 42.95 to 43.43 | 0.40 | 0.02 | 0.048 | B 70% |
| 104 | 43.30 to 44.03 | 0.41 | 0.03 | 0.046 | B 68% |
| 105 | 43.90 to 44.63 | 0.34 | 0.05 | 0.042 | B 71% |
| 106 | 44.58 to 45.56 | 0.34 | 0.04 | 0.039 | B 69% |
| 107 | 45.31 to 46.52 | 0.39 | 0.03 | 0.035 | B 64% |
| 108 | 47.01 to 48.76 | 0.46 | 0.05 | 0.028 | B 60% |

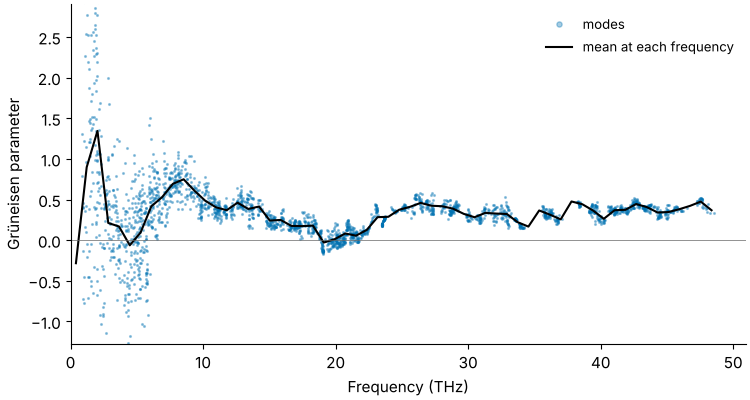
The volume Grüneisen parameters of 2,500 modes of S8 picked at random from the mesh, of which 36 lie outside the plot. A positive one softens as the crystal swells. Modes with a negative one hold 17.0% of the heat capacity at 300 K.

#### Expansion to first order

Warming at a fixed cell builds up a thermal pressure, positive in compression, whose slope with temperature is Σ c·γᵢ/V over the modes, where c is a mode's heat capacity. Letting the cell yield turns that into α = S·Σ c·γ/V. At 300 K, Cv = 1.6006 k per atom and V = 10.738 Å³ per atom, so Cv/V = 2.0579 MPa/K.

| Direction | γ, weighted by heat capacity | Thermal pressure's slope (MPa/K) | α (10⁻⁶/K) |
| --- | --- | --- | --- |
| xx | 0.094 | 0.193 | −18.44 |
| yy | 0.304 | 0.625 | −5.77 |
| zz | 0.799 | 1.644 | 70.97 |
| yz | −0.416 | −0.857 | −44.87 |
| xz | 0.525 | 1.081 | 24.06 |
| xy | 0.248 | 0.510 | −24.15 |

The first three add up to a volume coefficient of 46.8×10⁻⁶/K, and the shears are engineering strains. The tensor's principal values are −25.8, −6.8, 79.3×10⁻⁶/K. Zero-point motion alone swells the static cell by 0.90% in volume. The heat capacity at constant pressure adds T·V·α·C·α, which is 0.0377 k per atom at 300 K.

| T (K) | γ = αBV/Cv | α along a (10⁻⁶/K) | along b | along c | α volume | Volume over the static one (%) | Cp (J/(K mol of atoms)) |
| --- | --- | --- | --- | --- | --- | --- | --- |
| 30 | 4.028 | −8.90 | −7.09 | 23.64 | 18.98 | 0.925 | 1.292 |
| 40 | 3.435 | −11.24 | −8.80 | 29.99 | 24.29 | 0.947 | 1.944 |
| 50 | 2.987 | −12.89 | −9.82 | 34.33 | 28.01 | 0.973 | 2.582 |
| 75 | 2.296 | −15.35 | −10.89 | 40.77 | 33.85 | 1.051 | 4.074 |
| 100 | 1.916 | −16.61 | −11.15 | 44.35 | 37.41 | 1.141 | 5.408 |
| 125 | 1.668 | −17.35 | −11.12 | 46.66 | 39.85 | 1.238 | 6.632 |
| 150 | 1.486 | −17.83 | −10.98 | 48.25 | 41.63 | 1.340 | 7.785 |
| 200 | 1.234 | −18.33 | −10.54 | 50.17 | 44.02 | 1.554 | 9.935 |
| 250 | 1.070 | −18.47 | −10.05 | 51.18 | 45.59 | 1.778 | 11.882 |
| 300 | 0.959 | −18.43 | −9.58 | 51.77 | 46.76 | 2.009 | 13.622 |
| 350 | 0.881 | −18.31 | −9.16 | 52.14 | 47.70 | 2.246 | 15.155 |
| 400 | 0.824 | −18.16 | −8.80 | 52.40 | 48.49 | 2.486 | 16.493 |

Under 30 K the mesh is too coarse for the few modes that count. By 450 K the strain from warming has passed 1.7% in the mean or 3% in one direction, and a theory of first order gives no value.

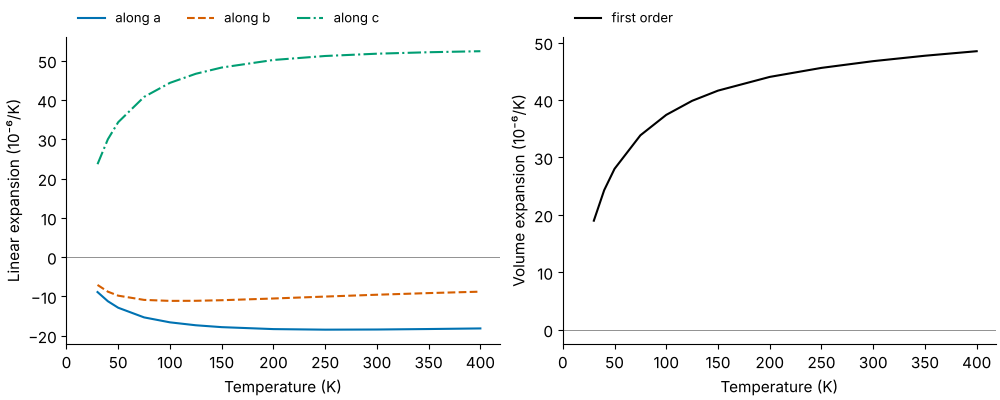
The coefficients of thermal expansion of S8, along the conventional cell's axes to first order (left) and of its volume (right). The first-order curves end before the strain from warming passes 1.7% in the mean or 3% in one direction.

#### The quasi-harmonic approximation over volume

At each of these volumes the cell's shape and the atoms were relaxed in the static potential, and the phonons were calculated again. Energies are in meV per atom, the static one being measured from the static minimum.

| Change (%) | Volume (Å³/atom) | Static energy | Static pressure (GPa) | Lowest mode (THz) | Mean (THz) | Phonons' free energy at 0 K | 300 K | 600 K | 900 K | In the fit |
| --- | --- | --- | --- | --- | --- | --- | --- | --- | --- | --- |
| −3.5 | 10.363 | 1.92 | 1.674 | 0.16 | 19.693 | 122.17 | 101.69 | 40.21 | −51.98 | no |
| −2.0 | 10.524 | 0.61 | 0.927 | 0.15 | 19.636 | 121.81 | 101.14 | 39.35 | −53.19 | no |
| −1.0 | 10.631 | 0.15 | 0.454 | 0.16 | 19.599 | 121.59 | 100.79 | 38.80 | −53.95 | no |
| 0.0 | 10.738 | 0.00 | 0.000 | 0.17 | 19.560 | 121.34 | 100.33 | 38.04 | −55.02 | no |
| 1.0 | 10.846 | 0.13 | −0.373 | 0.08i | 19.523 | 121.11 | 99.74 | 37.01 | −56.53 | no |
| 2.0 | 10.953 | −0.13 | −0.477 | 0.12 | 19.558 | 121.33 | 100.44 | 38.38 | −54.46 | no |
| 3.5 | 11.114 | 0.51 | −0.767 | 0.06 | 19.546 | 121.25 | 100.37 | 38.30 | −54.55 | no |
| 5.0 | 11.275 | 1.37 | −0.926 | 0.13i | 19.541 | 121.22 | 100.28 | 38.15 | −54.78 | no |
| 7.0 | 11.490 | 2.77 | −1.175 | 0.13i | 19.528 | 121.14 | 100.19 | 38.02 | −54.95 | no |
| 9.5 | 11.758 | 5.06 | −1.564 | 0.10i | 19.496 | 120.95 | 99.92 | 37.61 | −55.52 | no |

Modes that are imaginary or under 0.1 THz are left out of the sums, and take their entropy with them. So the fit uses the longest run of volumes round the static one in which a real lowest mode keeps a third of its frequency, the share that is left out changes by under 0.05%, the cell relaxed, and the results lie on smooth curves.

Fewer than five volumes remain, or the least free energy lies outside them even at 0 K, so this route gives no value.

#### Error bars

The first-order calculation was repeated with a supercell of 1620 atoms, a mesh of 8×6×4 and strains of ±1.0%. Its lowest mode is 0.23 THz. At 300 K the two runs give the following.

| Run | α along a (10⁻⁶/K) | along b | along c | α volume | γ = αBV/Cv | Static B (GPa) | Cp (J/(K mol of atoms)) | Entropy (J/(K mol of atoms)) |
| --- | --- | --- | --- | --- | --- | --- | --- | --- |
| Main | −18.43 | −9.58 | 51.77 | 46.76 | 0.96 | 42.20 | 13.62 | 14.00 |
| Repeated | −11.92 | −5.91 | 38.80 | 33.64 | 0.69 | 42.08 | 13.48 | 14.00 |

| Value | Source | Arithmetic | Change |
| --- | --- | --- | --- |
| Volume expansion, first order (10⁻⁶/K) | supercell, mesh and strain | 33.64 − 46.76 | −13.12 |
| Grüneisen parameter, αBV/Cv | supercell, mesh and strain | 0.69 − 0.96 | −0.27 |
| Cp (J/(K mol of atoms)) | supercell, mesh and strain | 13.48 − 13.62 | −0.14 |
| Cp (J/(K mol of atoms)) | the expansion's bar | 2 × 13.12/111.84 × 0.31, which is Cp − Cv; 111.84 is the sum of the principal expansions without their signs | 0.07 |
| Vibrational entropy (J/(K mol of atoms)) | supercell, mesh and strain | 14.00 − 14.00 | 0.00 |
| Static bulk modulus (GPa) | supercell, mesh and strain | 42.08 − 42.20 | −0.12 |

A value's bar is the root of the sum of the squares of its changes, and at least one in the last place that is printed.

### The polymorph's values

| At 300 K | Value | Error bar | The bar covers |
| --- | --- | --- | --- |
| Volume expansion, first order (10⁻⁶/K) | 46.8 | ±13.1 | supercell, mesh and strain |
| Grüneisen parameter, αBV/Cv | 0.96 | ±0.27 | supercell, mesh and strain |
| Cp (J/(K mol of atoms)) | 13.62 | ±0.16 | supercell, mesh and strain; the expansion's bar |
| Vibrational entropy (J/(K mol of atoms)) | 14.00 | ±0.01 | supercell, mesh and strain |
| Static bulk modulus (GPa) | 42.2 | ±0.1 | supercell, mesh and strain |
| Cp (J/(g K)) | 0.550 | ±0.006 | supercell, mesh and strain; the expansion's bar |
| Debye temperature of the hot limit, from the mean square frequency (K) | 1468 | not calculated | nothing |

The linear expansion of S8 at 300 K, to first order and in 10⁻⁶/K, is:

| Run | Along a | Along b | Along c | Least principal value | Middle | Greatest |
| --- | --- | --- | --- | --- | --- | --- |
| Main | −18.4 | −9.6 | 51.8 | −25.8 | −6.8 | 79.3 |
| Repeated with other settings | −11.9 | −5.9 | 38.8 | −16.1 | −4.7 | 54.5 |

As a test, six supercells were drawn from the harmonic phonons' own distribution of displacements, with zero-point motion. This is the rms force that the harmonic constants miss in them, as a share of the whole, at the first of 100, 300 and 600 K where it passes 40%. The test's supercell is smaller than the phonons', and has harmonic constants of its own. A large share need not shift an element's mean frequency much.

| T (K) | All atoms of S8 | B | O | Mg | Hg |
| --- | --- | --- | --- | --- | --- |
| 600 | 36% | 29% | 39% | 39% | 60% |

No bar covers anharmonicity beyond the quasi-harmonic level or the functional's error. For S8 the route over volume gave too little to compare with, so the expansion's bar lacks the two theories' difference, which may be its largest part. With the force constants interpolated between the supercell's own wave vectors, S8 has imaginary modes down to 0.10i THz, which are left out of any sum that meets them. At q = (−1/18, −1/18, −1/18) in the conventional cell's reciprocal axes, interpolation gives 0.10i THz, and a supercell that holds that wave vector gives 0.27 THz. So that mode is an artefact of the interpolation. For Hg in S8 60% of the rms force isn't harmonic at 600 K, so that element's motion is rough from there. No separate long-range electric term is added to the phonons, so the splitting of longitudinal from transverse optical modes is missing at Γ and rough near it. Values above room temperature assume that the phase survives.

## Inelastic neutron scattering of polymorph S8

The phonons here are calculated in the learned interatomic potential that was used for the structure search.

A neutron that creates a phonon loses that phonon's energy, so the scattering at each momentum transfer Q maps the spectrum. For one mode of angular frequency ω and eigenvector e, the strength is |Σ b·exp(−Q·U·Q/2)·(Q·e)/√m|²·(n + 1)·ħ/(2ω). Σ runs over the primitive cell's N atoms, b is the natural element's coherent scattering length in pymatgen's table, U the atom's mean square displacement, m its mass and n the mode's occupation. The dynamical matrix is taken at Q with the atoms' positions in its phases, so e already holds the phase factor through which the atoms interfere. S(Q, E) is the sum of the strengths in an energy bin, averaged over the directions of Q, and divided by N and by the bin's width. Modes under 0.1 THz are left out.

### Polymorph S8

The phonons are the learned potential's, from a supercell of 3564 atoms. In each of 40 shells of Q, 0.25 1/Å thick, 100 vectors were drawn at random. The table gives S(Q, E) in thousandths of fm² per meV and atom, averaged over ranges of Q in 1/Å. Empty rows are skipped. Below the optical modes the scattering comes from few of the vectors, and is the least sure. Warming fills the low modes, but its thermal factor also weakens every one-phonon line, so the warm spectrum can lie under the cold one at high energies.

| Energy (meV) | 20 K, Q 0 to 2 | 20 K, Q 2 to 4 | 20 K, Q 4 to 6 | 20 K, Q 6 to 8 | 20 K, Q 8 to 10 | 300 K, Q 2 to 10 |
| --- | --- | --- | --- | --- | --- | --- |
| 0.0 to 2.6 | 1.1 | 6.6 | 21.8 | 33.5 | 50.1 | 178.9 |
| 2.6 to 5.2 | 4.0 | 31.5 | 87.4 | 133.8 | 228.5 | 395.0 |
| 5.2 to 7.8 | 8.3 | 49.2 | 127.8 | 223.9 | 326.1 | 398.2 |
| 7.8 to 10.4 | 5.8 | 30.5 | 85.4 | 141.7 | 209.8 | 207.9 |
| 10.4 to 12.9 | 4.3 | 23.8 | 65.5 | 115.5 | 174.0 | 147.8 |
| 12.9 to 15.5 | 3.6 | 20.8 | 57.7 | 96.2 | 149.8 | 112.9 |
| 15.5 to 18.1 | 2.8 | 17.6 | 47.1 | 80.4 | 117.5 | 80.7 |
| 18.1 to 20.7 | 2.6 | 16.5 | 48.5 | 74.3 | 117.3 | 69.5 |
| 20.7 to 23.3 | 2.5 | 17.2 | 49.7 | 79.5 | 114.9 | 66.5 |
| 23.3 to 25.9 | 2.6 | 14.8 | 42.5 | 70.5 | 108.7 | 56.5 |
| 25.9 to 28.5 | 1.6 | 9.5 | 27.1 | 43.6 | 69.1 | 34.8 |
| 28.5 to 31.1 | 1.8 | 9.4 | 28.0 | 44.8 | 63.2 | 33.1 |
| 31.1 to 33.7 | 1.3 | 7.8 | 21.1 | 34.8 | 54.5 | 25.8 |
| 33.7 to 36.3 | 0.8 | 4.6 | 13.8 | 21.9 | 32.4 | 15.1 |
| 36.3 to 38.8 | 1.1 | 5.6 | 18.0 | 29.8 | 41.5 | 19.1 |
| 38.8 to 41.4 | 1.1 | 5.5 | 17.1 | 27.1 | 39.5 | 17.5 |
| 41.4 to 44.0 | 0.6 | 3.7 | 11.0 | 18.3 | 27.2 | 11.7 |
| 44.0 to 46.6 | 1.3 | 6.7 | 22.0 | 34.1 | 53.6 | 21.6 |
| 46.6 to 49.2 | 0.6 | 2.9 | 9.5 | 16.1 | 23.0 | 9.4 |
| 49.2 to 51.8 | 0.5 | 2.4 | 8.3 | 12.7 | 20.7 | 8.1 |
| 51.8 to 54.4 | 0.8 | 3.9 | 14.4 | 20.9 | 33.1 | 13.3 |
| 54.4 to 57.0 | 0.8 | 3.5 | 13.7 | 19.7 | 32.4 | 12.6 |
| 57.0 to 59.6 | 0.3 | 1.5 | 7.3 | 8.8 | 14.9 | 6.0 |
| 59.6 to 62.1 | 0.4 | 2.4 | 10.2 | 14.7 | 26.0 | 9.6 |
| 62.1 to 64.7 | 0.4 | 2.7 | 13.2 | 17.1 | 29.2 | 11.2 |
| 64.7 to 67.3 | 0.3 | 1.5 | 7.2 | 9.8 | 15.0 | 6.0 |
| 67.3 to 69.9 | 0.3 | 1.8 | 8.9 | 11.9 | 19.7 | 7.5 |
| 69.9 to 72.5 | 0.5 | 2.4 | 10.7 | 14.9 | 25.3 | 8.9 |
| 72.5 to 75.1 | 0.3 | 1.5 | 8.1 | 10.1 | 17.7 | 6.3 |
| 75.1 to 77.7 | 0.5 | 2.5 | 11.5 | 16.7 | 26.0 | 9.5 |
| 77.7 to 80.3 | 0.3 | 3.3 | 12.0 | 18.9 | 29.1 | 9.5 |
| 80.3 to 82.9 | 0.4 | 3.8 | 13.7 | 21.4 | 33.7 | 11.5 |
| 82.9 to 85.4 | 0.4 | 4.6 | 16.9 | 25.5 | 42.1 | 14.4 |
| 85.4 to 88.0 | 0.4 | 3.5 | 13.2 | 20.6 | 31.8 | 11.5 |
| 88.0 to 90.6 | 0.2 | 2.5 | 8.2 | 13.4 | 21.8 | 7.5 |
| 90.6 to 93.2 | 0.2 | 2.0 | 7.5 | 12.0 | 17.4 | 6.7 |
| 93.2 to 95.8 | 0.4 | 1.7 | 5.9 | 10.2 | 14.8 | 5.5 |
| 95.8 to 98.4 | 0.8 | 2.4 | 8.2 | 15.3 | 21.0 | 7.9 |
| 98.4 to 101.0 | 0.1 | 0.4 | 1.8 | 2.7 | 4.5 | 1.6 |
| 101.0 to 103.6 | 0.2 | 0.7 | 3.2 | 5.5 | 6.9 | 2.8 |
| 103.6 to 106.2 | 0.3 | 0.9 | 3.4 | 6.0 | 8.5 | 3.2 |
| 106.2 to 108.8 | 0.3 | 1.4 | 4.3 | 8.1 | 11.0 | 4.3 |
| 108.8 to 111.3 | 0.5 | 1.7 | 5.0 | 9.1 | 12.5 | 4.9 |
| 111.3 to 113.9 | 0.4 | 1.7 | 5.0 | 10.0 | 13.1 | 5.0 |
| 113.9 to 116.5 | 0.2 | 0.6 | 1.9 | 4.1 | 5.5 | 2.1 |
| 116.5 to 119.1 | 0.3 | 1.5 | 4.0 | 8.7 | 11.0 | 4.3 |
| 119.1 to 121.7 | 0.3 | 1.8 | 3.4 | 8.1 | 10.0 | 4.2 |
| 121.7 to 124.3 | 0.1 | 0.4 | 1.3 | 2.4 | 3.6 | 1.3 |
| 124.3 to 126.9 | 0.2 | 0.9 | 2.3 | 4.8 | 6.5 | 2.4 |
| 126.9 to 129.5 | 0.3 | 2.0 | 4.2 | 8.6 | 10.9 | 4.4 |
| 129.5 to 132.1 | 0.1 | 1.0 | 1.8 | 4.3 | 5.5 | 2.1 |
| 132.1 to 134.6 | 0.3 | 1.6 | 3.3 | 7.1 | 8.9 | 3.7 |
| 134.6 to 137.2 | 0.3 | 2.3 | 3.8 | 9.0 | 11.3 | 4.6 |
| 137.2 to 139.8 | 0.2 | 1.5 | 2.3 | 5.9 | 7.4 | 2.9 |
| 139.8 to 142.4 | 0.2 | 1.5 | 2.6 | 6.0 | 7.5 | 3.1 |
| 145.0 to 147.6 | 0.0 | 0.5 | 0.8 | 1.6 | 2.5 | 0.9 |
| 147.6 to 150.2 | 0.2 | 2.2 | 3.2 | 8.7 | 10.6 | 4.4 |
| 150.2 to 152.8 | 0.2 | 2.0 | 2.4 | 6.5 | 9.1 | 3.5 |
| 152.8 to 155.4 | 0.0 | 0.0 | 0.1 | 0.1 | 0.2 | 0.1 |
| 155.4 to 158.0 | 0.0 | 0.1 | 0.1 | 0.2 | 0.2 | 0.1 |
| 158.0 to 160.5 | 0.1 | 1.7 | 1.7 | 5.0 | 6.8 | 2.7 |
| 160.5 to 163.1 | 0.1 | 1.5 | 1.9 | 5.0 | 6.6 | 2.5 |
| 163.1 to 165.7 | 0.2 | 2.1 | 3.1 | 7.7 | 10.9 | 4.0 |
| 165.7 to 168.3 | 0.1 | 1.3 | 1.7 | 4.4 | 5.5 | 2.2 |
| 168.3 to 170.9 | 0.3 | 2.5 | 3.8 | 9.1 | 13.3 | 4.9 |
| 170.9 to 173.5 | 0.2 | 1.8 | 2.5 | 6.0 | 8.7 | 3.3 |
| 173.5 to 176.1 | 0.2 | 2.2 | 2.8 | 7.4 | 11.1 | 4.0 |
| 176.1 to 178.7 | 0.2 | 2.0 | 2.7 | 6.4 | 10.0 | 3.7 |
| 178.7 to 181.3 | 0.2 | 2.3 | 2.9 | 6.6 | 9.7 | 3.7 |
| 181.3 to 183.8 | 0.1 | 1.1 | 1.5 | 3.5 | 5.8 | 2.0 |
| 183.8 to 186.4 | 0.1 | 1.3 | 1.6 | 3.8 | 5.5 | 2.0 |
| 186.4 to 189.0 | 0.1 | 0.8 | 1.0 | 2.6 | 3.7 | 1.4 |
| 189.0 to 191.6 | 0.1 | 0.8 | 1.1 | 2.4 | 3.4 | 1.3 |
| 191.6 to 194.2 | 0.0 | 0.2 | 0.2 | 0.8 | 0.9 | 0.3 |
| 194.2 to 196.8 | 0.0 | 0.6 | 0.6 | 1.8 | 2.5 | 0.9 |
| 196.8 to 199.4 | 0.0 | 0.8 | 0.8 | 2.0 | 3.0 | 1.1 |
| 199.4 to 202.0 | 0.0 | 0.1 | 0.1 | 0.4 | 0.3 | 0.1 |
| 202.0 to 204.6 | 0.0 | 0.0 | 0.0 | 0.0 | 0.0 | 0.0 |

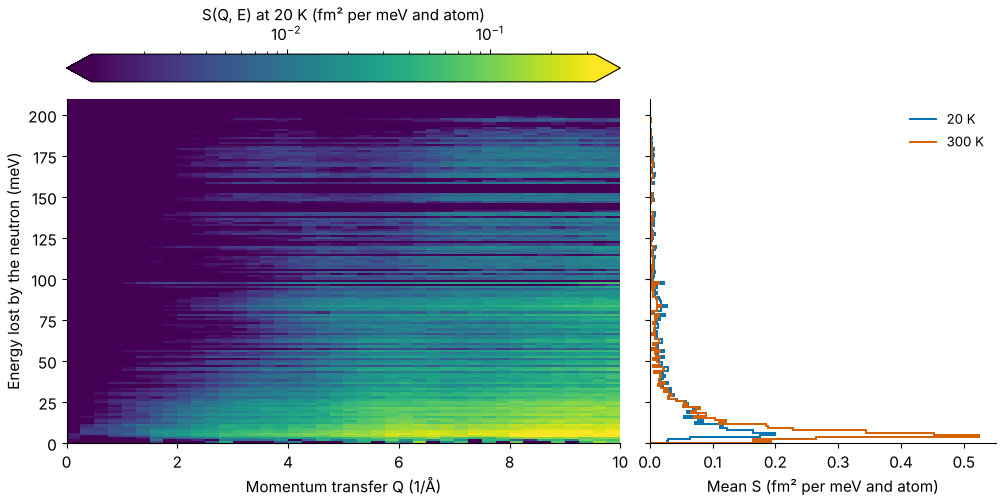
The coherent one-phonon scattering by a powder of S8 at 20 K (left, on a logarithmic scale), and its mean over Q from 2 to 10 1/Å at two temperatures (right). The speckle comes from sampling 100 vectors in each shell of Q.

These are the peaks of the mean spectrum at 20 K. A peak is a bin, 1.29 meV wide, that stands over three combined standard errors above the dip between it and any higher one. The search starts after the first bin that lies wholly above 0.1 THz, and at most the ten highest are listed.

| Energy (meV) | THz | S (fm² per meV and atom) | Standard error of S over ten batches of directions |
| --- | --- | --- | --- |
| 5.8 | 1.41 | 0.1987 | ±0.0046 |
| 13.6 | 3.29 | 0.0855 | ±0.0021 |
| 17.5 | 4.23 | 0.0762 | ±0.0012 |
| 21.4 | 5.17 | 0.0776 | ±0.0013 |
| 24.0 | 5.79 | 0.0612 | ±0.0016 |
| 29.1 | 7.04 | 0.0392 | ±0.0008 |
| 33.0 | 7.98 | 0.0341 | ±0.0006 |
| 36.9 | 8.92 | 0.0292 | ±0.0011 |
| 44.7 | 10.80 | 0.0298 | ±0.0007 |
| 83.5 | 20.19 | 0.0269 | ±0.0006 |

### Limits

As a test, six supercells were drawn from the harmonic phonons' own distribution of displacements, with zero-point motion. This is the rms force that the harmonic constants miss in them, as a share of the whole, at the first of 100, 300 and 600 K where it passes 40%. The test's supercell is smaller than the phonons', and has harmonic constants of its own. A large share need not shift an element's mean frequency much.

| T (K) | All atoms of S8 | B | O | Mg | Hg |
| --- | --- | --- | --- | --- | --- |
| 600 | 36% | 29% | 39% | 39% | 60% |

The bars cover the sampling alone. Incoherent scattering, absorption, scattering by several phonons and the modes' widths are left out, as is which Q and E an instrument can reach. With the force constants interpolated between the supercell's own wave vectors, S8 has imaginary modes down to 0.10i THz, which are left out of any sum that meets them. At q = (−1/18, −1/18, −1/18) in the conventional cell's reciprocal axes, interpolation gives 0.10i THz, and a supercell that holds that wave vector gives 0.27 THz. So that mode is an artefact of the interpolation. For Hg in S8 60% of the rms force isn't harmonic at 600 K, so that element's motion is rough from there. No separate long-range electric term is added to the phonons, so the splitting of longitudinal from transverse optical modes is missing at Γ and rough near it. Neutrons are strongly absorbed by natural B and Hg, and that absorption is left out.

## Powder patterns and thermal motion of polymorph S8

DFT here is VASP in r²SCAN+rVV10.

The phonons here are calculated in the learned interatomic potential that was used for the structure search.

A powder pattern is how a laboratory would recognise the phase. The lines' places follow from the cell by Bragg's law, λ = 2d sin θ, and their strengths from the structure factor F = Σ f·exp(−2π² g·U·g)·exp(2πi g·r), summed over the atoms. Here g is the reciprocal vector of length 1/d, r an atom's place, U its tensor of mean square displacements, and f its scattering strength. For X-rays f starts at the atomic number and falls with sin θ/λ, and for neutrons it's a fixed length, which doesn't grow with the atomic number. Both come from standard tables for neutral, natural atoms. The wavelength is set to λ = 1.5406 Å (copper Kα₁) throughout.

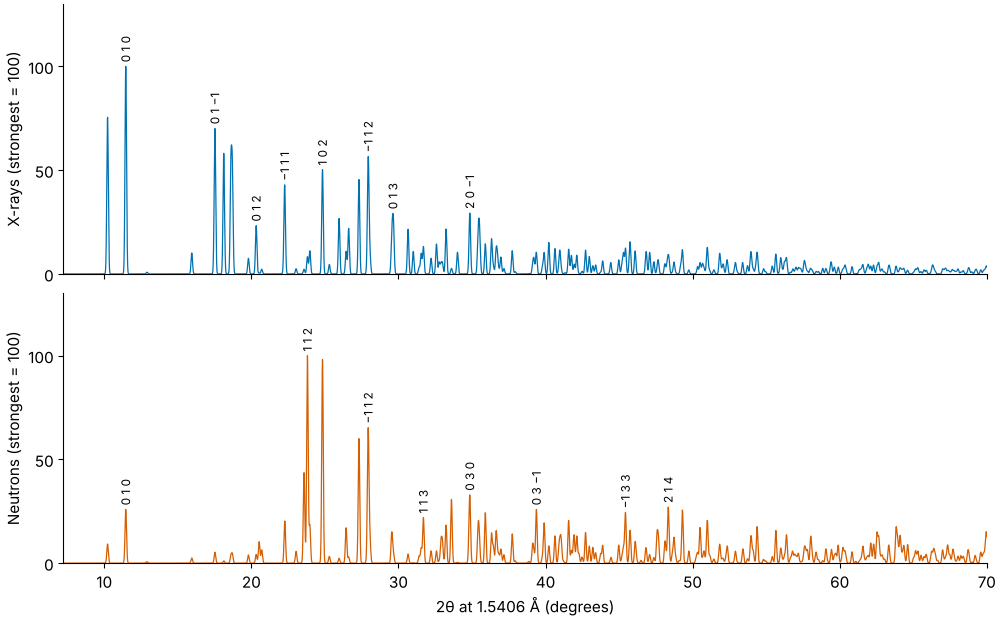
The calculated powder pattern of S8, for X-rays (top) and neutrons (bottom). Lines are given a full width of 0.12°, and some strong peaks are labelled, in the conventional cell of S8, by the reflection that adds the most at their top.

### Polymorph S8

DFT's static cell, in P1, has a = 5.660, b = 8.171 and c = 8.987 Å, with α = 70.8°, β = 82.2° and γ = 81.2°. The thermal strain comes from the learned potential's phonons in twelve strained cells. To first order it is the elastic compliance times Σ E·γ/V, where E is a mode's energy with its zero-point part, γ its Grüneisen tensor and V the volume. At 300 K that gives −0.37%, −0.03% and 1.72% along a, b and c. The cell then has a = 5.640, b = 8.168 and c = 9.141 Å, with α = 71.9°, β = 82.2° and γ = 81.6°, which is 2.0% larger in volume. The fractional coordinates are left as DFT's.

#### Thermal motion

An atom of mass m has U = Σ E·e·e*/(m·ω²), averaged over the mesh's wave vectors and summed over the branches, where E is a mode's energy with its zero-point part and e the atom's part of its eigenvector. These come from the learned potential's harmonic phonons, on a mesh of 10×8×6. A finite mesh misses a little of the longest waves' motion. At 300 K the distinct sites have the following, in Å², with B = 8π²U for the mean.

| Element and Wyckoff letter | x | y | z | Least U | Middle | Greatest | Mean U | B |
| --- | --- | --- | --- | --- | --- | --- | --- | --- |
| B a | 0.3152 | 0.0832 | 0.8718 | 0.0053 | 0.0072 | 0.0195 | 0.0107 | 0.84 |
| B a | 0.7300 | 0.9282 | 0.3293 | 0.0063 | 0.0085 | 0.0097 | 0.0082 | 0.64 |
| B a | 0.5621 | 0.3222 | 0.6769 | 0.0063 | 0.0069 | 0.0115 | 0.0083 | 0.65 |
| B a | 0.0132 | 0.6677 | 0.3499 | 0.0062 | 0.0076 | 0.0118 | 0.0085 | 0.67 |
| B a | 0.9911 | 0.3073 | 0.9652 | 0.0054 | 0.0124 | 0.0356 | 0.0178 | 1.40 |
| B a | 0.1137 | 0.8664 | 0.8464 | 0.0068 | 0.0103 | 0.0114 | 0.0095 | 0.75 |
| B a | 0.6370 | 0.3847 | 0.1159 | 0.0051 | 0.0078 | 0.0202 | 0.0111 | 0.87 |
| B a | 0.8681 | 0.6199 | 0.9104 | 0.0065 | 0.0089 | 0.0140 | 0.0098 | 0.77 |
| B a | 0.8799 | 0.3764 | 0.4530 | 0.0054 | 0.0071 | 0.0155 | 0.0093 | 0.73 |
| B a | 0.2986 | 0.5885 | 0.5699 | 0.0078 | 0.0097 | 0.0146 | 0.0107 | 0.85 |
| B a | 0.6117 | 0.5966 | 0.7185 | 0.0065 | 0.0100 | 0.0110 | 0.0092 | 0.73 |
| B a | 0.2450 | 0.4151 | 0.2796 | 0.0052 | 0.0069 | 0.0212 | 0.0111 | 0.88 |
| O a | 0.9110 | 0.8367 | 0.2564 | 0.0061 | 0.0091 | 0.0152 | 0.0101 | 0.80 |
| O a | 0.5153 | 0.1425 | 0.7818 | 0.0052 | 0.0087 | 0.0191 | 0.0110 | 0.87 |
| O a | 0.0617 | 0.9633 | 0.6990 | 0.0097 | 0.0120 | 0.0147 | 0.0121 | 0.96 |
| O a | 0.5015 | 0.9416 | 0.2792 | 0.0081 | 0.0086 | 0.0167 | 0.0111 | 0.88 |
| O a | 0.0793 | 0.3063 | 0.3732 | 0.0054 | 0.0069 | 0.0257 | 0.0127 | 1.00 |
| O a | 0.4282 | 0.6834 | 0.6264 | 0.0076 | 0.0104 | 0.0233 | 0.0138 | 1.09 |
| O a | 0.4423 | 0.3326 | 0.2184 | 0.0049 | 0.0083 | 0.0455 | 0.0196 | 1.54 |
| O a | 0.7320 | 0.7003 | 0.7690 | 0.0065 | 0.0116 | 0.0132 | 0.0104 | 0.82 |
| O a | 0.1329 | 0.1703 | 0.9352 | 0.0052 | 0.0234 | 0.1248 | 0.0511 | 4.03 |
| O a | 0.3088 | 0.9040 | 0.9071 | 0.0064 | 0.0099 | 0.0208 | 0.0124 | 0.98 |
| O a | 0.6577 | 0.4201 | 0.7593 | 0.0069 | 0.0103 | 0.0159 | 0.0110 | 0.87 |
| O a | 0.2049 | 0.5889 | 0.2537 | 0.0060 | 0.0067 | 0.0207 | 0.0111 | 0.88 |
| O a | 0.8256 | 0.5513 | 0.4134 | 0.0063 | 0.0075 | 0.0257 | 0.0132 | 1.04 |
| O a | 0.3517 | 0.4150 | 0.5973 | 0.0079 | 0.0094 | 0.0169 | 0.0114 | 0.90 |
| O a | 0.0380 | 0.4737 | 0.8992 | 0.0066 | 0.0140 | 0.0183 | 0.0130 | 1.02 |
| O a | 0.6737 | 0.5578 | 0.0494 | 0.0065 | 0.0069 | 0.0200 | 0.0111 | 0.88 |
| O a | 0.8012 | 0.2605 | 0.0803 | 0.0052 | 0.0097 | 0.0386 | 0.0179 | 1.41 |
| O a | 0.9762 | 0.7461 | 0.9466 | 0.0062 | 0.0101 | 0.0319 | 0.0161 | 1.27 |
| O a | 0.7475 | 0.2656 | 0.5645 | 0.0056 | 0.0070 | 0.0199 | 0.0108 | 0.85 |
| O a | 0.1251 | 0.6892 | 0.4790 | 0.0083 | 0.0111 | 0.0271 | 0.0155 | 1.22 |
| O a | 0.7637 | 0.9928 | 0.4422 | 0.0066 | 0.0121 | 0.0156 | 0.0114 | 0.90 |
| Mg a | 0.7253 | 0.9864 | 0.6607 | 0.0073 | 0.0116 | 0.0126 | 0.0105 | 0.83 |
| Hg a | 0.5357 | 0.7623 | 0.1531 | 0.0066 | 0.0119 | 0.0184 | 0.0123 | 0.97 |
| Hg a | 0.1906 | 0.9898 | 0.4377 | 0.0074 | 0.0107 | 0.0226 | 0.0136 | 1.07 |

| T (K) | Mean U of B | Mean U of O | Mean U of Mg | Mean U of Hg |
| --- | --- | --- | --- | --- |
| 0 | 0.0030 | 0.0037 | 0.0030 | 0.0014 |
| 100 | 0.0048 | 0.0062 | 0.0046 | 0.0045 |
| 200 | 0.0075 | 0.0103 | 0.0074 | 0.0087 |
| 300 | 0.0103 | 0.0146 | 0.0105 | 0.0129 |
| 400 | 0.0133 | 0.0191 | 0.0137 | 0.0172 |
| 600 | 0.0193 | 0.0281 | 0.0203 | 0.0257 |
| 900 | 0.0285 | 0.0419 | 0.0302 | 0.0386 |

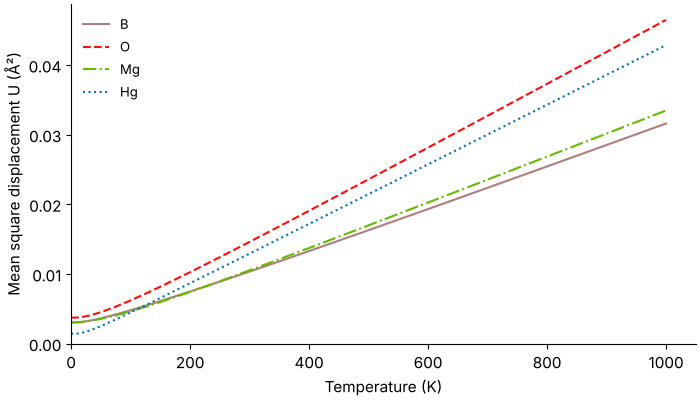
The harmonic mean square displacement along one direction in S8, averaged over directions and over each element's atoms. What remains at 0 K is zero-point motion.

#### The strongest X-ray line, worked through

For 0 1 0, d = 7.7144 Å, so 2θ = 11.46° and sin θ/λ = 0.0648 per Å. Each element's sum is over its atoms in the calculated cell of 36, and holds their phases and thermal factors.

| Element | f (electrons) | Sum, real part | Imaginary part |
| --- | --- | --- | --- |
| B | 4.56 | −3.565 | 0.373 |
| O | 7.67 | −2.217 | −0.435 |
| Mg | 11.24 | 0.993 | −0.085 |
| Hg | 78.22 | 1.071 | −1.057 |

Adding f times each sum gives |F| = 105.3 electrons. The line's strength is |F|² times the number of equivalent reflections, 2, times the Lorentz and polarisation factor (1 + cos²2θ)/(sin²θ·cos θ) = 197.6. Neutrons have the same form without the factor 1 + cos²2θ.

#### Lines

From 2θ = 3.1° to 70°, 304 distinct reflections reach 1% of the strongest for X-rays or for neutrons. These are the 150 strongest. Reflections that overlap are listed apart.

| h k l | d (Å) | 2θ (°) | Equivalents | X-ray F (electrons) | X-ray strength (strongest = 100) | Neutron F (fm) | Neutron strength (strongest = 100) |
| --- | --- | --- | --- | --- | --- | --- | --- |
| 0 0 1 | 8.6457 | 10.22 | 2 | 81.5 | 75.5 | 10.3 | 9.2 |
| 0 1 0 | 7.7144 | 11.46 | 2 | 105.3 | 100.0 | 19.3 | 25.9 |
| 1 0 0 | 5.5526 | 15.95 | 2 | 46.8 | 10.1 | 8.2 | 2.5 |
| 0 1 −1 | 5.0572 | 17.52 | 2 | 135.8 | 70.2 | 13.2 | 5.3 |
| 1 0 1 | 4.8908 | 18.12 | 2 | 127.9 | 58.1 | 6.2 | 1.1 |
| 1 1 0 | 4.7640 | 18.61 | 2 | 121.6 | 49.7 | 11.4 | 3.5 |
| 1 1 1 | 4.7397 | 18.71 | 2 | 119.2 | 47.3 | 12.6 | 4.2 |
| 1 0 −1 | 4.4802 | 19.80 | 2 | 50.5 | 7.5 | 12.9 | 3.9 |
| 0 1 2 | 4.3652 | 20.33 | 2 | 91.2 | 23.3 | 13.6 | 4.2 |
| 0 0 2 | 4.3229 | 20.53 | 2 | 12.9 | 0.5 | 21.6 | 10.3 |
| 1 −1 0 | 4.2869 | 20.70 | 2 | 29.0 | 2.3 | 17.2 | 6.4 |
| 0 2 1 | 3.9918 | 22.25 | 2 | 95.6 | 21.2 | 6.7 | 0.8 |
| −1 1 1 | 3.9878 | 22.27 | 2 | 99.2 | 22.8 | 32.2 | 19.5 |
| 0 2 0 | 3.8572 | 23.04 | 2 | 34.2 | 2.5 | 18.0 | 5.7 |
| 1 1 −1 | 3.7698 | 23.58 | 2 | 32.8 | 2.2 | 50.8 | 43.6 |
| 1 1 2 | 3.7340 | 23.81 | 2 | 64.0 | 8.3 | 77.7 | 100.0 |
| 1 −1 1 | 3.7087 | 23.98 | 2 | 74.9 | 11.2 | 33.2 | 18.0 |
| 1 0 2 | 3.5821 | 24.84 | 2 | 165.0 | 50.2 | 80.2 | 98.2 |
| 1 2 1 | 3.5173 | 25.30 | 2 | 50.5 | 4.5 | 14.9 | 3.3 |
| 0 2 2 | 3.4289 | 25.96 | 2 | 126.1 | 26.7 | 12.9 | 2.3 |
| 0 1 −2 | 3.3681 | 26.44 | 2 | 82.0 | 10.9 | 35.5 | 17.1 |
| 1 2 0 | 3.3465 | 26.62 | 2 | 117.2 | 21.9 | 14.8 | 2.9 |
| 1 0 −2 | 3.2623 | 27.32 | 2 | 173.6 | 45.5 | 68.7 | 60.0 |
| −1 1 2 | 3.1927 | 27.92 | 2 | 149.1 | 32.0 | 58.3 | 41.5 |
| 0 2 −1 | 3.1874 | 27.97 | 2 | 145.9 | 30.5 | 50.0 | 30.4 |
| 1 2 2 | 3.1763 | 28.07 | 2 | 71.5 | 7.3 | 27.8 | 9.4 |
| −1 2 1 | 3.0213 | 29.54 | 2 | 104.2 | 13.9 | 35.4 | 13.8 |
| 1 −2 0 | 3.0151 | 29.60 | 2 | 100.1 | 12.7 | 14.1 | 2.2 |
| 0 1 3 | 3.0089 | 29.67 | 2 | 122.6 | 19.0 | 18.4 | 3.7 |
| 1 −1 2 | 2.9142 | 30.65 | 2 | 135.1 | 21.5 | 20.7 | 4.4 |
| 0 0 3 | 2.8819 | 31.01 | 2 | 96.9 | 10.8 | 4.1 | 0.2 |
| 1 2 −1 | 2.8339 | 31.54 | 2 | 93.9 | 9.8 | 27.1 | 7.1 |
| 1 1 3 | 2.8207 | 31.70 | 2 | 109.3 | 13.1 | 47.7 | 21.9 |
| 2 0 0 | 2.7763 | 32.22 | 2 | 84.7 | 7.6 | 25.2 | 5.9 |
| 2 1 1 | 2.7458 | 32.58 | 2 | 118.1 | 14.4 | 25.4 | 5.9 |
| 0 2 3 | 2.7307 | 32.77 | 2 | 73.5 | 5.5 | 10.3 | 1.0 |
| 2 0 1 | 2.7206 | 32.89 | 2 | 66.8 | 4.5 | 33.9 | 10.3 |
| −1 2 2 | 2.7131 | 32.99 | 2 | 66.8 | 4.5 | 32.5 | 9.4 |
| 0 3 1 | 2.6933 | 33.24 | 2 | 147.8 | 21.6 | 45.3 | 18.1 |
| 1 0 3 | 2.6648 | 33.60 | 2 | 52.6 | 2.7 | 59.7 | 30.7 |
| 1 2 3 | 2.6337 | 34.01 | 2 | 105.4 | 10.5 | 6.8 | 0.4 |
| 1 3 1 | 2.5755 | 34.81 | 2 | 57.9 | 3.0 | 35.3 | 10.1 |
| 2 0 −1 | 2.5723 | 34.85 | 2 | 130.6 | 15.2 | 22.4 | 4.0 |
| 0 3 0 | 2.5715 | 34.86 | 2 | 88.8 | 7.0 | 52.9 | 22.5 |
| 0 3 2 | 2.5714 | 34.86 | 2 | 77.5 | 5.4 | 4.4 | 0.2 |
| 2 1 2 | 2.5332 | 35.41 | 2 | 127.7 | 14.1 | 39.7 | 12.4 |
| 0 2 −2 | 2.5286 | 35.47 | 2 | 128.7 | 14.2 | 39.8 | 12.4 |
| 2 −1 0 | 2.5246 | 35.53 | 2 | 121.7 | 12.7 | 17.6 | 2.4 |
| −1 1 3 | 2.4993 | 35.90 | 2 | 57.0 | 2.7 | 51.4 | 20.2 |
| 1 3 2 | 2.4990 | 35.91 | 2 | 118.7 | 11.8 | 23.2 | 4.1 |
| 2 2 1 | 2.4710 | 36.33 | 2 | 139.7 | 15.9 | 43.5 | 14.2 |
| 1 0 −3 | 2.4629 | 36.45 | 2 | 66.1 | 3.5 | 32.6 | 7.9 |
| 2 1 −1 | 2.4507 | 36.64 | 2 | 113.5 | 10.3 | 44.2 | 14.4 |
| 2 0 2 | 2.4454 | 36.72 | 2 | 101.9 | 8.3 | 24.5 | 4.4 |
| −2 1 1 | 2.4299 | 36.96 | 2 | 101.5 | 8.1 | 30.3 | 6.7 |
| 2 2 0 | 2.3820 | 37.74 | 2 | 122.2 | 11.2 | 45.0 | 14.1 |
| −1 2 3 | 2.3007 | 39.12 | 2 | 71.2 | 3.5 | 35.7 | 8.3 |
| 1 −2 2 | 2.2871 | 39.36 | 2 | 95.9 | 6.3 | 33.1 | 7.1 |
| 0 3 −1 | 2.2860 | 39.38 | 2 | 79.4 | 4.3 | 52.5 | 17.8 |
| 1 3 3 | 2.2573 | 39.91 | 2 | 123.3 | 10.1 | 55.2 | 19.2 |
| 1 −3 0 | 2.2406 | 40.22 | 2 | 118.6 | 9.2 | 19.3 | 2.3 |
| 2 0 −2 | 2.2401 | 40.23 | 2 | 96.2 | 6.0 | 31.2 | 6.1 |
| 1 1 −3 | 2.2182 | 40.64 | 2 | 138.6 | 12.2 | 46.4 | 13.2 |
| 2 1 3 | 2.2044 | 40.91 | 2 | 63.2 | 2.5 | 29.7 | 5.3 |
| 1 1 4 | 2.2011 | 40.97 | 2 | 125.2 | 9.8 | 35.1 | 7.4 |
| −1 3 2 | 2.1968 | 41.05 | 2 | 59.4 | 2.2 | 42.6 | 10.9 |
| 2 −1 2 | 2.1708 | 41.57 | 2 | 92.1 | 5.1 | 52.4 | 16.1 |
| 1 3 −1 | 2.1705 | 41.57 | 2 | 106.0 | 6.8 | 27.8 | 4.5 |
| 0 0 4 | 2.1614 | 41.76 | 2 | 121.7 | 8.9 | 32.3 | 6.1 |
| 2 2 −1 | 2.1543 | 41.90 | 2 | 21.3 | 0.3 | 32.8 | 6.2 |
| 1 2 4 | 2.1518 | 41.95 | 2 | 87.4 | 4.5 | 39.9 | 9.2 |
| 2 −2 0 | 2.1434 | 42.12 | 2 | 123.8 | 9.0 | 47.7 | 13.0 |
| 2 2 3 | 2.1364 | 42.27 | 2 | 18.2 | 0.2 | 28.3 | 4.6 |
| 2 1 −2 | 2.1149 | 42.72 | 2 | 142.0 | 11.5 | 51.5 | 14.8 |
| 2 0 3 | 2.1031 | 42.97 | 2 | 122.2 | 8.4 | 38.5 | 8.2 |
| 2 3 1 | 2.0919 | 43.21 | 2 | 84.5 | 4.0 | 37.2 | 7.6 |
| 1 0 4 | 2.0831 | 43.41 | 2 | 88.9 | 4.3 | 30.5 | 5.0 |
| 2 3 2 | 2.0678 | 43.74 | 2 | 37.1 | 0.7 | 29.1 | 4.5 |
| 1 −3 1 | 2.0614 | 43.88 | 2 | 108.3 | 6.3 | 40.1 | 8.6 |
| 0 4 1 | 2.0139 | 44.98 | 2 | 115.8 | 6.8 | 41.3 | 8.7 |
| −1 1 4 | 2.0047 | 45.19 | 2 | 93.1 | 4.3 | 23.9 | 2.9 |
| 2 3 0 | 2.0004 | 45.30 | 2 | 138.3 | 9.5 | 36.9 | 6.8 |
| −1 3 3 | 1.9946 | 45.44 | 2 | 149.1 | 11.0 | 60.6 | 18.4 |
| 1 4 1 | 1.9831 | 45.71 | 2 | 118.9 | 6.9 | 32.7 | 5.3 |
| 1 4 2 | 1.9813 | 45.76 | 2 | 143.1 | 10.0 | 48.7 | 11.8 |
| 0 3 −2 | 1.9678 | 46.09 | 2 | 101.2 | 4.9 | 23.0 | 2.6 |
| 0 3 4 | 1.9677 | 46.09 | 2 | 113.5 | 6.2 | 38.5 | 7.3 |
| 2 3 3 | 1.9389 | 46.82 | 2 | 113.6 | 6.0 | 36.2 | 6.2 |
| 0 1 −4 | 1.9370 | 46.87 | 2 | 115.3 | 6.1 | 19.5 | 1.8 |
| −1 2 4 | 1.9290 | 47.07 | 2 | 100.6 | 4.6 | 28.0 | 3.7 |
| 0 4 0 | 1.9286 | 47.08 | 2 | 113.0 | 5.8 | 10.3 | 0.5 |
| 1 −2 3 | 1.9178 | 47.36 | 2 | 114.1 | 5.9 | 24.0 | 2.7 |
| 2 0 −3 | 1.9098 | 47.58 | 2 | 35.1 | 0.5 | 51.5 | 12.3 |
| 1 2 −3 | 1.9061 | 47.67 | 2 | 105.2 | 4.9 | 49.1 | 11.1 |
| 2 −1 3 | 1.8898 | 48.11 | 2 | 105.3 | 4.8 | 41.3 | 7.8 |
| 2 1 4 | 1.8814 | 48.34 | 2 | 84.6 | 3.1 | 69.6 | 21.9 |
| 1 3 −2 | 1.8792 | 48.40 | 2 | 110.5 | 5.2 | 34.7 | 5.4 |
| 3 1 1 | 1.8711 | 48.62 | 2 | 40.0 | 0.7 | 31.4 | 4.4 |
| 2 2 4 | 1.8670 | 48.74 | 2 | 115.8 | 5.7 | 51.7 | 11.9 |
| 3 1 0 | 1.8468 | 49.30 | 2 | 109.9 | 5.0 | 38.7 | 6.6 |
| 3 0 1 | 1.8466 | 49.31 | 2 | 125.4 | 6.5 | 66.2 | 19.1 |
| 3 1 2 | 1.8113 | 50.34 | 2 | 94.3 | 3.5 | 33.4 | 4.7 |
| 0 1 5 | 1.8058 | 50.50 | 2 | 69.3 | 1.9 | 33.3 | 4.6 |
| −2 3 1 | 1.8058 | 50.50 | 2 | 89.9 | 3.1 | 53.5 | 12.0 |
| −2 2 3 | 1.8001 | 50.67 | 2 | 110.4 | 4.7 | 22.9 | 2.2 |
| 1 1 −4 | 1.7966 | 50.78 | 2 | 82.5 | 2.6 | 36.8 | 5.6 |
| −1 4 2 | 1.7898 | 50.98 | 2 | 108.0 | 4.4 | 30.8 | 3.9 |
| 0 2 5 | 1.7889 | 51.01 | 2 | 134.9 | 6.9 | 58.3 | 14.0 |
| 3 2 2 | 1.7627 | 51.83 | 2 | 122.7 | 5.5 | 30.9 | 3.8 |
| −2 3 2 | 1.7459 | 52.36 | 2 | 110.2 | 4.4 | 38.1 | 5.7 |
| 3 −1 1 | 1.7290 | 52.91 | 2 | 119.6 | 5.0 | 33.3 | 4.3 |
| 0 4 4 | 1.7144 | 53.40 | 2 | 125.2 | 5.4 | 31.6 | 3.8 |
| 2 4 3 | 1.6988 | 53.93 | 2 | 117.5 | 4.6 | 37.2 | 5.2 |
| −1 4 3 | 1.6966 | 54.00 | 2 | 118.7 | 4.7 | 42.9 | 6.9 |
| 1 3 5 | 1.6933 | 54.12 | 2 | 80.2 | 2.1 | 39.0 | 5.7 |
| 0 3 −3 | 1.6857 | 54.38 | 2 | 113.8 | 4.3 | 59.6 | 13.2 |
| 0 3 5 | 1.6857 | 54.38 | 2 | 124.4 | 5.1 | 32.3 | 3.9 |
| −2 1 4 | 1.6500 | 55.66 | 2 | 130.8 | 5.3 | 61.0 | 13.3 |
| 3 2 −1 | 1.6411 | 55.99 | 2 | 112.5 | 3.9 | 42.4 | 6.4 |
| −2 3 3 | 1.6304 | 56.39 | 2 | 92.1 | 2.6 | 48.1 | 8.1 |
| 2 1 5 | 1.6096 | 57.18 | 2 | 92.3 | 2.5 | 36.8 | 4.6 |
| 1 5 1 | 1.5984 | 57.62 | 2 | 115.1 | 3.8 | 41.1 | 5.7 |
| 0 4 −2 | 1.5937 | 57.81 | 2 | 66.4 | 1.3 | 41.9 | 5.9 |
| 2 4 4 | 1.5881 | 58.03 | 2 | 75.0 | 1.6 | 47.5 | 7.6 |
| 3 3 0 | 1.5880 | 58.03 | 2 | 11.5 | 0.0 | 37.3 | 4.7 |
| 2 4 −1 | 1.5537 | 59.44 | 2 | 116.1 | 3.6 | 43.7 | 6.2 |
| 2 1 −4 | 1.5468 | 59.74 | 2 | 17.5 | 0.1 | 36.3 | 4.2 |
| −1 3 5 | 1.5432 | 59.89 | 2 | 36.0 | 0.3 | 39.4 | 5.0 |
| 2 0 5 | 1.5355 | 60.22 | 2 | 85.0 | 1.9 | 44.6 | 6.3 |
| −2 4 1 | 1.5326 | 60.35 | 2 | 112.5 | 3.3 | 37.6 | 4.5 |
| −3 2 2 | 1.5213 | 60.84 | 2 | 116.8 | 3.5 | 41.8 | 5.4 |
| 3 2 −2 | 1.5054 | 61.56 | 2 | 107.5 | 2.9 | 38.3 | 4.5 |
| 0 2 6 | 1.5045 | 61.60 | 2 | 87.9 | 1.9 | 37.0 | 4.2 |
| 3 0 −3 | 1.4934 | 62.10 | 2 | 113.2 | 3.1 | 46.4 | 6.5 |
| −3 1 3 | 1.4842 | 62.53 | 2 | 120.5 | 3.5 | 68.4 | 14.0 |
| 3 3 4 | 1.4817 | 62.65 | 2 | 85.8 | 1.8 | 39.7 | 4.7 |
| 3 4 1 | 1.4675 | 63.32 | 2 | 106.9 | 2.7 | 50.2 | 7.4 |
| 2 −2 4 | 1.4571 | 63.83 | 2 | 127.1 | 3.7 | 73.9 | 15.9 |
| 0 3 6 | 1.4551 | 63.93 | 2 | 22.9 | 0.1 | 49.2 | 7.0 |
| 2 3 −3 | 1.4515 | 64.10 | 2 | 109.0 | 2.7 | 65.9 | 12.6 |
| 0 5 −1 | 1.4463 | 64.36 | 2 | 99.3 | 2.2 | 39.4 | 4.5 |
| 0 0 6 | 1.4410 | 64.63 | 2 | 67.0 | 1.0 | 48.7 | 6.8 |
| 0 2 −5 | 1.4273 | 65.32 | 2 | 106.3 | 2.5 | 42.8 | 5.2 |
| 1 3 −4 | 1.4069 | 66.39 | 2 | 88.6 | 1.7 | 46.8 | 6.0 |
| 3 2 5 | 1.3959 | 66.99 | 2 | 84.4 | 1.5 | 42.7 | 5.0 |
| 3 −3 1 | 1.3896 | 67.33 | 2 | 8.3 | 0.0 | 47.1 | 6.0 |
| 2 −4 2 | 1.3498 | 69.59 | 2 | 94.4 | 1.7 | 40.3 | 4.2 |
| 4 1 −1 | 1.3443 | 69.92 | 2 | 33.8 | 0.2 | 41.2 | 4.4 |
| 3 0 −4 | 1.3435 | 69.97 | 2 | 82.9 | 1.3 | 41.5 | 4.4 |
| 1 6 3 | 1.3433 | 69.98 | 2 | 107.1 | 2.2 | 54.3 | 7.6 |

### Limits

As a test, six supercells were drawn from the harmonic phonons' own distribution of displacements, with zero-point motion. This is the rms force that the harmonic constants miss in them, as a share of the whole, at the first of 100, 300 and 600 K where it passes 40%. The test's supercell is smaller than the phonons', and has harmonic constants of its own. A large share need not shift an element's mean frequency much.

| T (K) | All atoms of S8 | B | O | Mg | Hg |
| --- | --- | --- | --- | --- | --- |
| 600 | 36% | 29% | 39% | 39% | 60% |

Texture, absorption, anomalous scattering and diffuse scattering are left out. Neutrons are strongly absorbed by natural B and Hg, and that absorption is left out. With the force constants interpolated between the supercell's own wave vectors, S8 has imaginary modes down to 0.10i THz, which are left out of any sum that meets them. At q = (−1/18, −1/18, −1/18) in the conventional cell's reciprocal axes, interpolation gives 0.10i THz, and a supercell that holds that wave vector gives 0.27 THz. So that mode is an artefact of the interpolation. For Hg in S8 60% of the rms force isn't harmonic at 600 K, so that element's motion is rough from there. No separate long-range electric term is added to the phonons, so the splitting of longitudinal from transverse optical modes is missing at Γ and rough near it.

## Local structure and the atoms' vibrations of polymorph S8

The phonons here are calculated in the learned interatomic potential that was used for the structure search.

Total scattering and X-ray absorption fine structure see distances between atoms, blurred by vibration. Neighbours tend to move together, so the blur is less than their separate motions would give. For two atoms joined by the unit vector d, the mean square relative displacement is σ² = d·U₁·d + d·U₂·d − 2⟨(d·u₁)(d·u₂)⟩, where U is an atom's own mean square displacement and the last term is summed over all the phonons with their phases.

### Polymorph S8

The phonons are the learned potential's, from a supercell of 3564 atoms and a mesh of 10×8×6 wave vectors. Distances are those of its static structure, with no thermal expansion.

#### Near contacts

Each row is a set of contacts that symmetry makes equal, in the first shell of its two elements. Two elements are listed if their shortest distance is within 1.25 times the larger of their nearest-neighbour distances. A shell ends at the widest gap in their distances that begins within 1.35 times the shortest. σ² is in Å². The last column is the share of the two atoms' separate motion at 300 K that their moving together removes.

| Pair | Length (Å) | In the primitive cell | σ² at 20 K | σ² at 100 K | σ² at 200 K | σ² at 300 K | σ² at 450 K | σ² at 600 K | Correlation |
| --- | --- | --- | --- | --- | --- | --- | --- | --- | --- |
| B–O | 1.332 | 1 | 0.0019 | 0.0019 | 0.0019 | 0.0019 | 0.0020 | 0.0021 | 83% |
| B–O | 1.339 | 1 | 0.0019 | 0.0020 | 0.0020 | 0.0020 | 0.0021 | 0.0023 | 86% |
| B–O | 1.340 | 1 | 0.0019 | 0.0019 | 0.0019 | 0.0019 | 0.0020 | 0.0021 | 84% |
| B–O | 1.342 | 1 | 0.0019 | 0.0019 | 0.0019 | 0.0020 | 0.0020 | 0.0022 | 92% |
| B–O | 1.348 | 1 | 0.0020 | 0.0020 | 0.0021 | 0.0021 | 0.0022 | 0.0023 | 90% |
| B–O | 1.348 | 1 | 0.0020 | 0.0020 | 0.0020 | 0.0020 | 0.0021 | 0.0022 | 88% |
| B–O | 1.349 | 1 | 0.0020 | 0.0020 | 0.0020 | 0.0020 | 0.0021 | 0.0023 | 87% |
| B–O | 1.351 | 1 | 0.0020 | 0.0020 | 0.0020 | 0.0020 | 0.0021 | 0.0023 | 85% |
| B–O | 1.352 | 1 | 0.0020 | 0.0020 | 0.0020 | 0.0020 | 0.0021 | 0.0022 | 82% |
| B–O | 1.354 | 1 | 0.0019 | 0.0019 | 0.0020 | 0.0020 | 0.0021 | 0.0023 | 88% |
| B–O | 1.355 | 1 | 0.0020 | 0.0020 | 0.0020 | 0.0020 | 0.0021 | 0.0023 | 84% |
| B–O | 1.356 | 1 | 0.0020 | 0.0020 | 0.0020 | 0.0020 | 0.0021 | 0.0023 | 89% |
| B–O | 1.356 | 1 | 0.0020 | 0.0020 | 0.0020 | 0.0020 | 0.0021 | 0.0023 | 87% |
| B–O | 1.357 | 1 | 0.0020 | 0.0020 | 0.0021 | 0.0021 | 0.0022 | 0.0024 | 86% |
| B–O | 1.360 | 1 | 0.0020 | 0.0020 | 0.0020 | 0.0020 | 0.0021 | 0.0023 | 82% |
| B–O | 1.362 | 1 | 0.0020 | 0.0020 | 0.0020 | 0.0020 | 0.0021 | 0.0023 | 82% |
| B–O | 1.372 | 1 | 0.0021 | 0.0021 | 0.0021 | 0.0021 | 0.0022 | 0.0024 | 90% |
| B–O | 1.379 | 1 | 0.0021 | 0.0022 | 0.0022 | 0.0022 | 0.0023 | 0.0025 | 86% |
| B–O | 1.379 | 1 | 0.0021 | 0.0021 | 0.0021 | 0.0022 | 0.0023 | 0.0025 | 85% |
| B–O | 1.387 | 1 | 0.0022 | 0.0022 | 0.0022 | 0.0022 | 0.0023 | 0.0025 | 84% |
| B–O | 1.387 | 1 | 0.0022 | 0.0022 | 0.0022 | 0.0022 | 0.0023 | 0.0025 | 82% |
| B–O | 1.388 | 1 | 0.0022 | 0.0022 | 0.0022 | 0.0022 | 0.0024 | 0.0026 | 88% |
| B–O | 1.391 | 1 | 0.0022 | 0.0023 | 0.0023 | 0.0023 | 0.0025 | 0.0027 | 83% |
| B–O | 1.399 | 1 | 0.0023 | 0.0023 | 0.0023 | 0.0023 | 0.0025 | 0.0027 | 84% |
| B–O | 1.402 | 1 | 0.0022 | 0.0022 | 0.0023 | 0.0023 | 0.0025 | 0.0027 | 81% |
| B–O | 1.403 | 1 | 0.0023 | 0.0023 | 0.0024 | 0.0024 | 0.0026 | 0.0029 | 86% |
| B–O | 1.412 | 1 | 0.0024 | 0.0024 | 0.0024 | 0.0025 | 0.0027 | 0.0030 | 86% |
| B–O | 1.418 | 1 | 0.0024 | 0.0024 | 0.0024 | 0.0025 | 0.0026 | 0.0029 | 82% |
| B–O | 1.435 | 1 | 0.0025 | 0.0025 | 0.0025 | 0.0026 | 0.0028 | 0.0031 | 90% |
| B–O | 1.439 | 1 | 0.0025 | 0.0025 | 0.0026 | 0.0026 | 0.0029 | 0.0032 | 84% |
| B–O | 1.447 | 1 | 0.0026 | 0.0026 | 0.0026 | 0.0027 | 0.0029 | 0.0033 | 87% |
| B–O | 1.452 | 1 | 0.0026 | 0.0026 | 0.0027 | 0.0027 | 0.0030 | 0.0033 | 83% |
| B–O | 1.456 | 1 | 0.0026 | 0.0027 | 0.0027 | 0.0028 | 0.0031 | 0.0035 | 81% |
| B–O | 1.462 | 1 | 0.0027 | 0.0027 | 0.0028 | 0.0029 | 0.0032 | 0.0036 | 87% |
| B–O | 1.477 | 1 | 0.0028 | 0.0028 | 0.0029 | 0.0030 | 0.0034 | 0.0038 | 88% |
| B–O | 1.481 | 1 | 0.0028 | 0.0028 | 0.0029 | 0.0030 | 0.0033 | 0.0038 | 77% |
| B–O | 1.492 | 1 | 0.0029 | 0.0029 | 0.0030 | 0.0031 | 0.0034 | 0.0039 | 77% |
| B–O | 1.499 | 1 | 0.0029 | 0.0029 | 0.0030 | 0.0031 | 0.0035 | 0.0040 | 79% |
| B–O | 1.549 | 1 | 0.0035 | 0.0035 | 0.0037 | 0.0040 | 0.0047 | 0.0055 | 72% |
| Mg–O | 1.936 | 1 | 0.0031 | 0.0032 | 0.0036 | 0.0042 | 0.0053 | 0.0066 | 78% |
| Mg–O | 1.953 | 1 | 0.0034 | 0.0034 | 0.0037 | 0.0043 | 0.0054 | 0.0067 | 82% |
| Mg–O | 2.070 | 1 | 0.0039 | 0.0042 | 0.0050 | 0.0063 | 0.0084 | 0.0107 | 62% |
| Mg–O | 2.173 | 1 | 0.0052 | 0.0061 | 0.0085 | 0.0114 | 0.0161 | 0.0210 | 41% |
| Mg–O | 2.212 | 1 | 0.0054 | 0.0063 | 0.0087 | 0.0116 | 0.0164 | 0.0214 | 45% |
| Hg–O | 2.096 | 1 | 0.0023 | 0.0024 | 0.0028 | 0.0033 | 0.0044 | 0.0055 | 78% |
| Hg–O | 2.154 | 1 | 0.0023 | 0.0027 | 0.0034 | 0.0044 | 0.0059 | 0.0076 | 71% |
| Hg–O | 2.160 | 1 | 0.0025 | 0.0027 | 0.0034 | 0.0043 | 0.0058 | 0.0074 | 76% |
| Hg–O | 2.295 | 1 | 0.0036 | 0.0053 | 0.0083 | 0.0116 | 0.0168 | 0.0221 | 58% |
| Hg–O | 2.330 | 1 | 0.0041 | 0.0055 | 0.0082 | 0.0113 | 0.0163 | 0.0214 | 52% |
| Hg–O | 2.375 | 1 | 0.0031 | 0.0042 | 0.0063 | 0.0086 | 0.0123 | 0.0161 | 55% |
| Hg–O | 2.415 | 1 | 0.0035 | 0.0045 | 0.0066 | 0.0090 | 0.0129 | 0.0169 | 64% |
| Hg–O | 2.470 | 1 | 0.0034 | 0.0050 | 0.0078 | 0.0109 | 0.0157 | 0.0206 | 43% |
| Hg–O | 2.516 | 1 | 0.0044 | 0.0073 | 0.0122 | 0.0175 | 0.0255 | 0.0337 | 39% |
| Hg–O | 2.648 | 1 | 0.0048 | 0.0070 | 0.0113 | 0.0159 | 0.0232 | 0.0306 | 45% |
| Hg–O | 2.775 | 1 | 0.0038 | 0.0067 | 0.0113 | 0.0162 | 0.0236 | 0.0312 | 40% |

Where a shell is narrow, a measurement sees its thermal σ² and the static variance of its lengths added together. By kind, and split at any gap of over 0.2 Å, these are:

| Pair | Contacts in the primitive cell | Mean length (Å) | Static variance (Å²) | Thermal σ² at 20 K (Å²) | At 300 K | Range of lengths (Å) | Range of σ² at 300 K |
| --- | --- | --- | --- | --- | --- | --- | --- |
| B–O | 39 | 1.398 | 0.0028 | 0.0023 | 0.0024 | 1.332 to 1.549 | 0.0019 to 0.0040 |
| Mg–O | 5 | 2.069 | 0.0125 | 0.0042 | 0.0075 | 1.936 to 2.212 | 0.0042 to 0.0116 |
| Hg–O | 11 | 2.385 | 0.0405 | 0.0034 | 0.0103 | 2.096 to 2.775 | 0.0033 to 0.0175 |

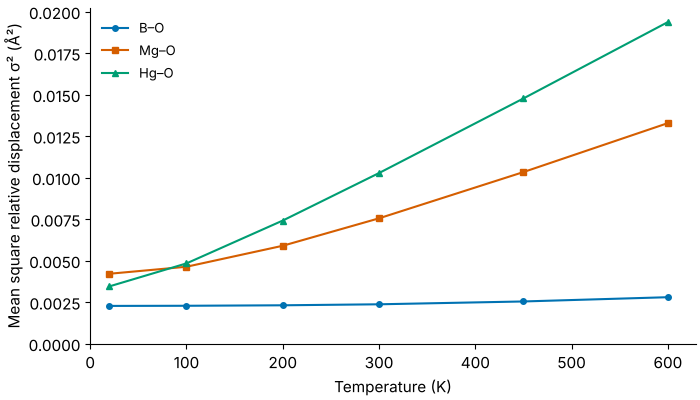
The mean σ² of each kind of near contact in S8. A stiff bond has a small value that rises slowly.

#### Pair distribution

Every pair within 13.5 Å adds a Gaussian of variance σ² at its distance. With ρᵢⱼ(r) the pairs of two elements per Å and per atom, each counted from both of its atoms, ρ the atoms per Å³ and w an element's weight, G(r) = Σ wᵢ·wⱼ·ρᵢⱼ(r)/(⟨w⟩²·r) − 4πr·ρ. Here ρ = 1/10.738. For X-rays w is taken as the atomic number, and for neutrons it is the natural element's scattering length in pymatgen's table. At 300 K, in 1/Å²:

| r (Å) | X-rays | neutrons |
| --- | --- | --- |
| 1.20 | −1.39 | −1.38 |
| 1.30 | −0.21 | 1.92 |
| 1.40 | 1.07 | 5.48 |
| 1.50 | −0.91 | 0.48 |
| 1.60 | −1.77 | −1.60 |
| 1.70 | −1.99 | −1.98 |
| 1.80 | −2.08 | −2.08 |
| 1.90 | −1.98 | −1.96 |
| 2.00 | −1.68 | −1.87 |
| 2.10 | 0.03 | −1.31 |
| 2.20 | 0.02 | −1.09 |
| 2.30 | 1.08 | 1.48 |
| 2.40 | 2.69 | 4.45 |
| 2.50 | −0.24 | 0.08 |
| 2.60 | −1.70 | −1.87 |
| 2.70 | −1.66 | −1.64 |
| 2.80 | −1.18 | −0.89 |
| 2.90 | −1.04 | −0.70 |
| 3.00 | −0.14 | −0.21 |
| 3.10 | 0.46 | 0.26 |
| 3.20 | −0.02 | −0.06 |
| 3.30 | −0.10 | −0.20 |
| 3.40 | −0.22 | −0.20 |
| 3.50 | −0.67 | −0.04 |
| 3.60 | −0.10 | 0.97 |
| 3.70 | 1.63 | 1.08 |
| 3.80 | 1.80 | 0.11 |
| 3.90 | −0.01 | −0.50 |
| 4.00 | −0.78 | −0.44 |
| 4.10 | −0.54 | 0.04 |
| 4.20 | −0.69 | −0.04 |
| 4.30 | −0.01 | 0.40 |
| 4.40 | 0.62 | 1.05 |
| 4.50 | 0.44 | 1.12 |
| 4.60 | 0.39 | 1.00 |
| 4.70 | 0.41 | 0.84 |
| 4.80 | 0.10 | 0.60 |
| 4.90 | −0.63 | 0.16 |
| 5.00 | −1.10 | −0.15 |
| 5.10 | −1.28 | −0.16 |
| 5.20 | −1.73 | −0.55 |
| 5.30 | −1.83 | −0.81 |
| 5.40 | −0.68 | −0.43 |
| 5.50 | 1.47 | 0.22 |
| 5.60 | 3.02 | 0.67 |
| 5.70 | 2.54 | 0.63 |
| 5.80 | 0.64 | 0.17 |
| 5.90 | −1.14 | −0.49 |
| 6.00 | −1.96 | −0.96 |
| 6.10 | −1.94 | −1.04 |
| 6.20 | −1.74 | −0.92 |
| 6.30 | −1.10 | −0.70 |
| 6.40 | 0.51 | −0.27 |
| 6.50 | 1.95 | 0.04 |
| 6.60 | 2.27 | 0.14 |
| 6.70 | 1.98 | 0.11 |
| 6.80 | 1.43 | −0.04 |
| 6.90 | 0.46 | −0.28 |
| 7.00 | −0.46 | −0.46 |
| 7.10 | −0.98 | −0.58 |
| 7.20 | −1.24 | −0.70 |
| 7.30 | −1.23 | −0.62 |
| 7.40 | −0.88 | −0.17 |
| 7.50 | −0.33 | 0.56 |
| 7.60 | 0.11 | 1.00 |
| 7.70 | 0.40 | 0.89 |
| 7.80 | 0.44 | 0.61 |
| 7.90 | 0.17 | 0.46 |
| 8.00 | 0.25 | 0.63 |

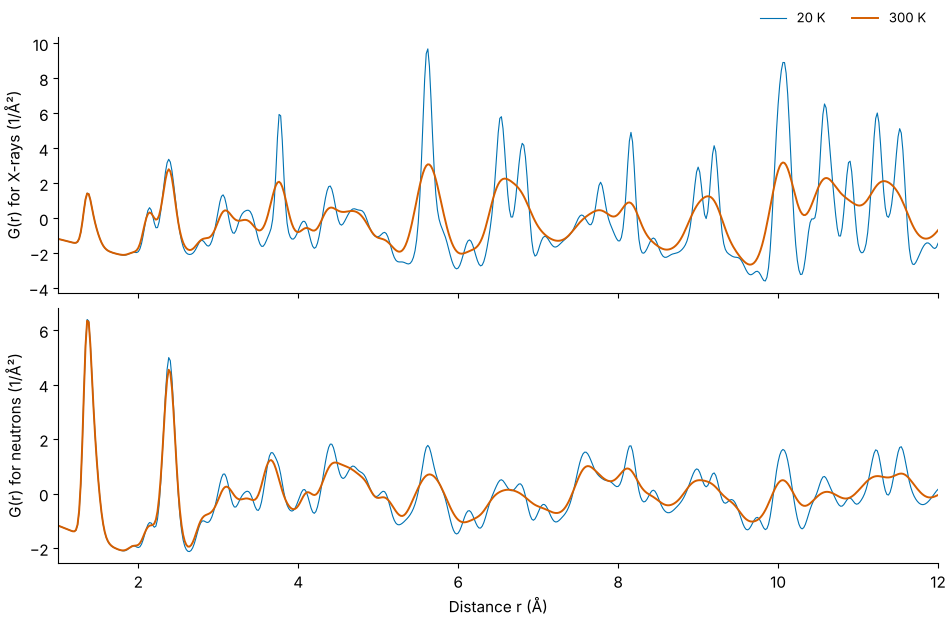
The reduced pair distribution function of S8 at 20 and 300 K, weighted for X-rays and for neutrons. The peaks' widths come from harmonic vibration alone, with no instrument's blur.

#### Kinetic energies and isotopes

An atom's kinetic energy K is half of its share of every mode's energy, and its mean force constant is its mass times its mean square angular frequency. K exceeds the classical 3kT/2 by an amount that, when hot, goes as the force constant over the mass, so among one element's sites the stiffest draws the heavy isotopes most. Modes too soft to count elsewhere are given their classical energy here. For a nominal isotope one unit heavier than the element's mean mass m, whether or not it has one, ln β = (K/kT − 3/2)/(m + 1), to first order in the mass. For the first site below at 300 K that is (92.624/25.852 − 1.5)/(10.81 + 1) = 176.36×10⁻³. Between two phases at equilibrium the difference of their 1000 ln β is the vibrational part of the fractionation, per thousand. In the heaviest elements the nucleus's size matters more.

| Element | Atoms | Nearest neighbour (Å) | K at 20 K (meV) | K at 300 K | K at 600 K | Force constant (N/m) | 1000 ln β at 300 K | At 600 K |
| --- | --- | --- | --- | --- | --- | --- | --- | --- |
| B | 1 | 1.332 | 87.120 | 92.624 | 112.573 | 692 | 176.36 | 57.35 |
| B | 1 | 1.339 | 83.784 | 89.505 | 110.011 | 632 | 166.15 | 53.15 |
| B | 1 | 1.447 | 81.256 | 86.001 | 106.478 | 544 | 154.67 | 47.36 |
| B | 1 | 1.439 | 81.161 | 85.886 | 106.394 | 543 | 154.30 | 47.23 |
| B | 1 | 1.342 | 86.130 | 92.326 | 112.461 | 690 | 175.39 | 57.16 |
| B | 1 | 1.348 | 84.874 | 90.664 | 110.909 | 651 | 169.94 | 54.62 |
| B | 1 | 1.355 | 87.069 | 92.799 | 112.654 | 692 | 176.94 | 57.48 |
| B | 1 | 1.418 | 80.768 | 85.685 | 106.434 | 546 | 153.64 | 47.29 |
| B | 1 | 1.340 | 88.342 | 93.962 | 113.610 | 714 | 180.75 | 59.04 |
| B | 1 | 1.348 | 87.620 | 93.382 | 113.166 | 704 | 178.85 | 58.32 |
| B | 1 | 1.356 | 87.552 | 93.193 | 112.931 | 697 | 178.23 | 57.93 |
| B | 1 | 1.351 | 86.757 | 92.611 | 112.560 | 690 | 176.32 | 57.32 |
| O | 1 | 1.391 | 54.199 | 65.075 | 93.162 | 429 | 59.84 | 17.76 |
| O | 1 | 1.352 | 55.622 | 66.795 | 94.561 | 476 | 63.75 | 19.35 |
| O | 1 | 1.348 | 46.074 | 59.899 | 90.185 | 350 | 48.06 | 14.37 |
| O | 1 | 1.403 | 47.428 | 59.843 | 89.718 | 329 | 47.93 | 13.84 |
| O | 1 | 1.387 | 54.117 | 66.449 | 94.352 | 468 | 62.97 | 19.11 |
| O | 1 | 1.372 | 54.713 | 67.395 | 95.154 | 495 | 65.12 | 20.02 |
| O | 1 | 1.360 | 53.094 | 66.952 | 95.214 | 505 | 64.11 | 20.09 |
| O | 1 | 1.379 | 55.167 | 65.758 | 93.595 | 442 | 61.39 | 18.25 |
| O | 1 | 1.332 | 48.395 | 65.641 | 95.039 | 514 | 61.13 | 19.89 |
| O | 1 | 1.399 | 53.921 | 65.151 | 93.299 | 434 | 60.01 | 17.91 |
| O | 1 | 1.356 | 54.498 | 66.079 | 94.048 | 459 | 62.12 | 18.76 |
| O | 1 | 1.351 | 55.353 | 66.336 | 94.123 | 460 | 62.71 | 18.85 |
| O | 1 | 1.349 | 54.470 | 66.309 | 94.281 | 467 | 62.65 | 19.03 |
| O | 1 | 1.348 | 54.552 | 66.334 | 94.311 | 469 | 62.70 | 19.06 |
| O | 1 | 1.342 | 55.355 | 67.015 | 94.832 | 486 | 64.25 | 19.66 |
| O | 1 | 1.379 | 54.198 | 65.122 | 93.148 | 428 | 59.95 | 17.74 |
| O | 1 | 1.355 | 54.476 | 67.490 | 95.312 | 502 | 65.34 | 20.20 |
| O | 1 | 1.357 | 54.414 | 66.528 | 94.520 | 476 | 63.15 | 19.30 |
| O | 1 | 1.340 | 56.722 | 67.684 | 95.142 | 493 | 65.78 | 20.01 |
| O | 1 | 1.356 | 54.787 | 66.472 | 94.335 | 469 | 63.02 | 19.09 |
| O | 1 | 1.339 | 46.119 | 60.136 | 90.502 | 363 | 48.60 | 14.73 |
| Mg | 1 | 1.936 | 28.722 | 46.864 | 81.848 | 169 | 12.36 | 3.28 |
| Hg | 1 | 2.096 | 8.206 | 39.743 | 78.060 | 163 | 0.19 | 0.05 |
| Hg | 1 | 2.160 | 7.771 | 39.572 | 77.966 | 132 | 0.15 | 0.04 |

### Limits

As a test, six supercells were drawn from the harmonic phonons' own distribution of displacements, with zero-point motion. This is the rms force that the harmonic constants miss in them, as a share of the whole, at the first of 100, 300 and 600 K where it passes 40%. The test's supercell is smaller than the phonons', and has harmonic constants of its own. A large share need not shift an element's mean frequency much.

| T (K) | All atoms of S8 | B | O | Mg | Hg |
| --- | --- | --- | --- | --- | --- |
| 600 | 36% | 29% | 39% | 39% | 60% |

The motion is harmonic, so the peaks are symmetric. These values have no error bar of their own. With the force constants interpolated between the supercell's own wave vectors, S8 has imaginary modes down to 0.10i THz, which are left out of any sum that meets them. At q = (−1/18, −1/18, −1/18) in the conventional cell's reciprocal axes, interpolation gives 0.10i THz, and a supercell that holds that wave vector gives 0.27 THz. So that mode is an artefact of the interpolation. For Hg in S8 60% of the rms force isn't harmonic at 600 K, so that element's motion is rough from there. No separate long-range electric term is added to the phonons, so the splitting of longitudinal from transverse optical modes is missing at Γ and rough near it. Neutrons are strongly absorbed by natural B and Hg, and that absorption is left out.

## Optical properties of MgHg2B12O21 in polymorph S8

It is one ordered structure, in space group P1.

#### Set-up

The cell has 36 atoms, and these vectors in Å, which fix the axes x, y and z and all fractional coordinates: a₁ = (5.6605, 0.0127, 0.0091); a₂ = (1.2382, 8.0767, 0.0443); a₃ = (1.2023, 2.7603, 8.4679). The ground state is that of r²SCAN+rVV10 in VASP, at 600 eV on a 3×2×2 mesh, with 204 valence electrons.

```
       N       E                     dE             d eps       ncg     rms          rms(c)
DAV:   1    -0.394737751134E+03   -0.39474E+03   -0.64025E+00  2816   0.179E+01    0.236E+00
DAV:   2    -0.394691414837E+03    0.46336E-01   -0.26427E-01  3272   0.359E+00    0.136E+00
DAV:   3    -0.394691555520E+03   -0.14068E-03   -0.81789E-02  3312   0.151E+00    0.569E-01
DAV:   4    -0.394691449844E+03    0.10568E-03   -0.10215E-02  3384   0.782E-01    0.269E-01
DAV:   5    -0.394691619387E+03   -0.16954E-03   -0.12492E-03  2936   0.208E-01    0.565E-02
DAV:   6    -0.394691624063E+03   -0.46756E-05   -0.29025E-04  3328   0.103E-01    0.331E-02
DAV:   7    -0.394691632644E+03   -0.85812E-05   -0.33238E-05  2104   0.443E-02
   1 F= -.39469163E+03 E0= -.39469163E+03  d E =-.396441E-20
```

Its density was then held while many empty bands were found on other meshes. ε₂ is the sum of the squared dipoles of all the vertical transitions at each energy, integrated by tetrahedra, and ε₁ follows from it by the Kramers–Kronig relation. This treats electrons and holes as independent, so it has no excitons, no local fields and no transitions that need a phonon. These are the optical run's main settings.

```
ENCUT = 600
NBANDS = 222
ISMEAR = -5
SIGMA = 0.03
METAGGA = R2SCAN
LUSE_VDW = True
BPARAM = 11.95
CPARAM = 0.0093
ICHARG = 11
LOPTICS = True
OMEGAMAX = 120
NEDOS = 12001
CSHIFT = 1e-06
```

#### Convergence

On the 4×3×3 mesh VASP's real part begins with the static tensor:

```
  frequency dependent      REAL DIELECTRIC FUNCTION (independent particle, no local field effects) density-density
     E(ev)        X           Y           Z          XY          YZ          ZX
    0.000000    2.815579    2.905066    2.695587   -0.029644    0.065363   -0.082196
```

On the 5×4×4 mesh VASP's real part begins with the static tensor:

```
  frequency dependent      REAL DIELECTRIC FUNCTION (independent particle, no local field effects) density-density
     E(ev)        X           Y           Z          XY          YZ          ZX
    0.000000    2.815912    2.905569    2.695151   -0.029668    0.065623   -0.082018
```

| Mesh | Distinct points | Bands | Complete to (eV) | Least direct gap (eV) | ε₁(0) along x | Along y | Along z | Mean |
| --- | --- | --- | --- | --- | --- | --- | --- | --- |
| 4×3×3 | 19 | 224 | 25.35 | 2.830 | 2.816 | 2.905 | 2.696 | 2.805 |
| 5×4×4 | 42 | 224 | 25.42 | 2.830 | 2.816 | 2.906 | 2.695 | 2.806 |

A run is complete up to its top band's lowest level, measured from the valence top. VASP rounds the number of bands up to suit its processors, so two meshes can have unlike numbers. The finer mesh is the one used from here on. As a check, the static limit was also summed directly from the dipoles at the mesh's points, as ε = 1 + (8π e²/V) Σ w r²/ΔE, where r² is the squared dipole as a mean over x, y and z, with e² = 14.400 eV Å, V = 386.25 Å³ and w each point's weight with its spins. That gives 2.806, against 2.806 from VASP. Up to 23 eV, where both runs are complete, this sum is 2.682 on the coarser mesh and 2.682 on the finer. The table shows how this sum and the oscillator strengths build up with the transitions' energy.

| Up to (eV) | ε₁(0) so far | Electrons' worth of strength |
| --- | --- | --- |
| 3 | 1.001 | 0.00 |
| 4 | 1.046 | 0.17 |
| 5 | 1.147 | 0.76 |
| 6 | 1.247 | 1.59 |
| 7 | 1.304 | 2.25 |
| 8 | 1.382 | 3.50 |
| 9 | 1.543 | 6.79 |
| 10 | 1.706 | 10.91 |
| 12 | 1.936 | 18.56 |
| 14 | 2.109 | 26.78 |
| 16 | 2.281 | 37.62 |
| 18 | 2.434 | 49.99 |
| 20 | 2.557 | 62.33 |
| 22 | 2.649 | 73.65 |
| 24 | 2.708 | 82.43 |
| 26 | 2.750 | 89.73 |
| 28 | 2.777 | 95.05 |
| 30 | 2.791 | 98.45 |
| all | 2.806 | 104.66 |

A complete set of bands would give about the cell's 204 electrons, so 99 are missing, all in transitions above 25.42 eV. One electron's strength at the energy ΔE adds (4π e² ħ²/mV)/ΔE² = 3.57 eV²/ΔE² to the static permittivity. So the permittivity here is too low, by at most 99 × 3.57/25.42² = 0.55, and by less as far as those transitions lie higher.

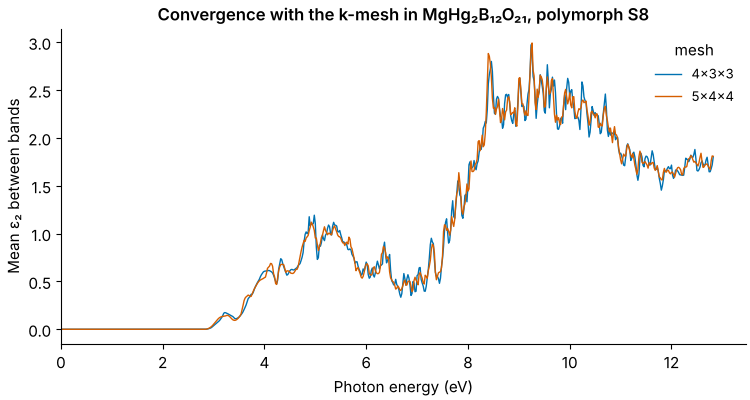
The mean ε₂ of transitions between bands on each k-mesh, as calculated, with no shift and no further smoothing.

#### The gap

The band edges were sought on the finer mesh and in a further run at the held density, at Γ and at the band edges' own points. These are VASP's levels in eV round the gap, where the edges and the least direct gap lie.

```
 k-point     2 :       0.0000    0.0000    0.3333
  band No.  band energies     occupation
    101       0.8076      2.00000
    102       1.2988      2.00000
    103       4.2574      0.00000
    104       5.6687      0.00000
 k-point     1 :       0.0000    0.0000    0.0000
  band No.  band energies     occupation
    101       0.8017      2.00000
    102       1.2935      2.00000
    103       4.1237      0.00000
    104       5.7908      0.00000
```

So r²SCAN+rVV10 has the valence top at (0, 0, 0.333) and the conduction bottom at Γ, and its gap is 4.1237 − 1.2988 = 2.825 eV. The least direct gap is 2.830 eV, at Γ.

A semilocal functional tends to make gaps too narrow, so the levels were calculated again in the hybrid HSE06. A gap needs fewer k-points than a spectrum does. It was run at 500 eV on a 3×2×2 mesh, with the band edges' own points added at no weight where the mesh lacks them. r²SCAN was run first with the same settings and no rVV10, to give the starting orbitals and a gap to compare with.

```
 k-point     5 :       0.0000    0.0000    0.5000
  band No.  band energies     occupation
    101       0.8239      2.00000
    102       1.3111      2.00000
    103       4.3397      0.00000
    104       5.6564      0.00000
 k-point     1 :       0.0000    0.0000    0.0000
  band No.  band energies     occupation
    101       0.8134      2.00000
    102       1.3042      2.00000
    103       4.1639      0.00000
    104       5.8160      0.00000
```

Its gap is 4.1639 − 1.3111 = 2.853 eV, and its least direct gap among these few points 2.860 eV. The hybrid then took these settings and cycles.

```
ENCUT = 500
NBANDS = 112
GGA = PE
LHFCALC = True
HFSCREEN = 0.20787
PRECFOCK = Fast
```

```
       N       E                     dE             d eps       ncg     rms          rms(c)
DAV:   1    -0.321157225499E+03   -0.32116E+03   -0.24958E+00  2160   0.809E+00    0.141E+00
DAV:   2    -0.321175205331E+03   -0.17980E-01   -0.14591E-01  3008   0.217E+00    0.139E+00
DAV:   3    -0.321166395342E+03    0.88100E-02   -0.19988E-02  3024   0.801E-01    0.994E-01
DAV:   4    -0.321163654263E+03    0.27411E-02   -0.80792E-03  3024   0.472E-01    0.727E-01
DAV:   5    -0.321162564849E+03    0.10894E-02   -0.15639E-03  1808   0.236E-01    0.536E-01
DAV:   6    -0.321162016613E+03    0.54824E-03   -0.11309E-03  1680   0.173E-01    0.404E-01
DAV:   7    -0.321161764688E+03    0.25193E-03   -0.46307E-04  1440   0.144E-01
   1 F= -.32116176E+03 E0= -.32116176E+03  d E =-.292279E-19
```

These are its levels at every point that was run.

```
 k-point     1 :       0.0000    0.0000    0.0000
  band No.  band energies     occupation
    101      -0.0220      2.00000
    102       0.5117      2.00000
    103       4.5829      0.00000
    104       6.3401      0.00000
 k-point     2 :       0.3333    0.0000    0.0000
  band No.  band energies     occupation
    101      -0.0349      2.00000
    102       0.4572      2.00000
    103       5.1288      0.00000
    104       6.2488      0.00000
 k-point     3 :       0.0000    0.5000    0.0000
  band No.  band energies     occupation
    101      -0.0723      2.00000
    102       0.4362      2.00000
    103       4.8995      0.00000
    104       6.1472      0.00000
 k-point     4 :       0.3333    0.5000    0.0000
  band No.  band energies     occupation
    101      -0.0173      2.00000
    102       0.4300      2.00000
    103       5.2945      0.00000
    104       6.1483      0.00000
 k-point     5 :       0.0000    0.0000    0.5000
  band No.  band energies     occupation
    101      -0.0182      2.00000
    102       0.5149      2.00000
    103       4.7662      0.00000
    104       6.1539      0.00000
 k-point     6 :       0.3333    0.0000    0.5000
  band No.  band energies     occupation
    101      -0.0677      2.00000
    102       0.5037      2.00000
    103       5.2354      0.00000
    104       6.1199      0.00000
 k-point     7 :       0.0000    0.5000    0.5000
  band No.  band energies     occupation
    101      -0.0866      2.00000
    102       0.4393      2.00000
    103       4.9993      0.00000
    104       6.0308      0.00000
 k-point     8 :       0.3333    0.5000    0.5000
  band No.  band energies     occupation
    101      -0.0230      2.00000
    102       0.4800      2.00000
    103       5.3812      0.00000
    104       6.0181      0.00000
 k-point     9 :       0.0000    0.0000    0.3333
  band No.  band energies     occupation
    101      -0.0202      2.00000
    102       0.5142      2.00000
    103       4.7166      0.00000
    104       6.2048      0.00000
```

The valence top lies at (0, 0, 0.5) and the conduction bottom at Γ, so the gap is 4.5829 − 0.5149 = 4.068 eV. Among these points the least direct gap is 4.071 eV, at Γ. At the same settings the hybrid thus changes the gap by +1.215 eV. Those settings, with no rVV10, a lower cutoff and fewer points, take the gap from r²SCAN+rVV10's 2.825 to 2.853 eV, which no error bar here covers. Against the gap of the spectrum's own bands, HSE06's lies 4.0680 − 2.8249 = 1.2431 eV higher. Moving all their empty levels up by that puts their least direct gap at 2.830 + 1.243 = 4.07 eV.

For an error bar both were run again on a 2×2×2 mesh. First r²SCAN, then HSE06:

```
 k-point     5 :       0.0000    0.0000    0.5000
  band No.  band energies     occupation
    101       0.8238      2.00000
    102       1.3114      2.00000
    103       4.3396      0.00000
    104       5.6567      0.00000
 k-point     1 :       0.0000    0.0000    0.0000
  band No.  band energies     occupation
    101       0.8133      2.00000
    102       1.3044      2.00000
    103       4.1638      0.00000
    104       5.8162      0.00000
```

```
 k-point     5 :       0.0000    0.0000    0.5000
  band No.  band energies     occupation
    101      -0.0186      2.00000
    102       0.5149      2.00000
    103       4.7670      0.00000
    104       6.1541      0.00000
 k-point     1 :       0.0000    0.0000    0.0000
  band No.  band energies     occupation
    101      -0.0222      2.00000
    102       0.5116      2.00000
    103       4.5838      0.00000
    104       6.3402      0.00000
```

Here the gaps are 4.1638 − 1.3114 = 2.852 eV and 4.5838 − 0.5149 = 4.069 eV, so the hybrid's change is +1.217 eV. HSE06's gaps on the two meshes differ by |4.0680 − 4.0689| = 0.0009 eV.

Heavy atoms' orbitals make up part of the band edges, so r²SCAN was also run with spinors and spin–orbit coupling, self-consistently on a 2×2×2 mesh with the band edges' own points added. Without the coupling it gave edges that are already printed above. These are the edges with it, where each level holds one electron.

```
 k-point     5 :       0.0000    0.0000    0.5000
  band No.  band energies     occupation
    201       0.8371      1.00000
    202       0.8371      1.00000
    203       1.3355      1.00000
    204       1.3355      1.00000
    205       4.3338      0.00000
    206       4.3338      0.00000
    207       5.6481      0.00000
    208       5.6481      0.00000
 k-point     1 :       0.0000    0.0000    0.0000
  band No.  band energies     occupation
    201       0.8385      1.00000
    202       0.8385      1.00000
    203       1.3273      1.00000
    204       1.3273      1.00000
    205       4.1587      0.00000
    206       4.1587      0.00000
    207       5.8073      0.00000
    208       5.8073      0.00000
```

The gap goes from 4.1638 − 1.3114 = 2.852 eV to 4.1587 − 1.3355 = 2.823 eV, a change of -0.029 eV. Added to HSE06's gap, that gives 4.04 eV. The spectrum below leaves the coupling out.

#### Which transitions are allowed

A transition's oscillator strength along an axis is f = ΔE |r|² / (ħ²/2m), with r the dipole between its two states, read from VASP's file WAVEDER. It is added up over degenerate levels, for one spin. ħ²/2m is 3.810 eV Å². Here and below, physical constants are CODATA's. V1 is the highest filled band and C1 the lowest empty one. Here a transition counts as allowed if f reaches 0.05 along some axis, as forbidden if it stays under 0.001, and as weak in between. These are the lowest at the points of the further run, among those from at most the 11 highest filled bands to at most the 7 lowest empty ones, with r²SCAN+rVV10's own energies.

At Γ:

| ΔE (eV) | From | To | r² along x, y, z (Å²) | f along x | f along y | f along z | Kind |
| --- | --- | --- | --- | --- | --- | --- | --- |
| 2.830 | V1 (O p 80% and Hg d 14%) | C1 (Hg s 48%, O p 26% and O s 16%) | 0.0197, 0.0867, 0.0352 | 0.0146 | 0.0644 | 0.0261 | allowed |
| 3.322 | V2 (O p 88%) | C1 (Hg s 48%, O p 26% and O s 16%) | 0.0032, 0.0002, 0.0022 | 0.0028 | 0.0001 | 0.0019 | weak |
| 3.395 | V3 (O p 92%) | C1 (Hg s 48%, O p 26% and O s 16%) | 0.0367, 0.0001, 0.0284 | 0.0327 | 0.0001 | 0.0253 | weak |
| 3.456 | V4 (O p 91%) | C1 (Hg s 48%, O p 26% and O s 16%) | 0.0623, 0.0036, 0.0057 | 0.0565 | 0.0033 | 0.0051 | allowed |
| 3.634 | V5 (O p 91%) | C1 (Hg s 48%, O p 26% and O s 16%) | 0.2792, 0.0039, 0.0595 | 0.2663 | 0.0037 | 0.0568 | allowed |
| 3.663 | V6 (O p 92%) | C1 (Hg s 48%, O p 26% and O s 16%) | 0.0496, 0.0115, 0.0190 | 0.0477 | 0.0111 | 0.0183 | weak |
| 3.820 | V7 (O p 91%) | C1 (Hg s 48%, O p 26% and O s 16%) | 0.0563, 0.0025, 0.0006 | 0.0564 | 0.0025 | 0.0006 | allowed |
| 3.931 | V8 (O p 91%) | C1 (Hg s 48%, O p 26% and O s 16%) | 0.0097, 0.0262, 0.0110 | 0.0100 | 0.0271 | 0.0113 | weak |
| 3.957 | V9 (O p 95%) | C1 (Hg s 48%, O p 26% and O s 16%) | 0.0130, 0.0022, 0.0010 | 0.0135 | 0.0023 | 0.0011 | weak |
| 3.984 | V10 (O p 89%) | C1 (Hg s 48%, O p 26% and O s 16%) | 0.0299, 0.0018, 0.0983 | 0.0313 | 0.0019 | 0.1028 | allowed |
| 4.128 | V11 (O p 84%) | C1 (Hg s 48%, O p 26% and O s 16%) | 0.0123, 0.0240, 0.0447 | 0.0133 | 0.0260 | 0.0485 | weak |
| 4.497 | V1 (O p 80% and Hg d 14%) | C2 (O p 43% and Hg s 42%) | 0.0054, 0.0002, 0.0005 | 0.0063 | 0.0002 | 0.0006 | weak |

At (0, 0, 0.333):

| ΔE (eV) | From | To | r² along x, y, z (Å²) | f along x | f along y | f along z | Kind |
| --- | --- | --- | --- | --- | --- | --- | --- |
| 2.959 | V1 (O p 80% and Hg d 15%) | C1 (Hg s 49%, O p 28% and O s 13%) | 0.0018, 0.0895, 0.0476 | 0.0014 | 0.0695 | 0.0369 | allowed |
| 3.450 | V2 (O p 92%) | C1 (Hg s 49%, O p 28% and O s 13%) | 0.0120, 0.0003, 0.0053 | 0.0109 | 0.0003 | 0.0048 | weak |
| 3.523 | V3 (O p 89%) | C1 (Hg s 49%, O p 28% and O s 13%) | 0.0192, 0.0004, 0.0751 | 0.0177 | 0.0003 | 0.0695 | allowed |
| 3.605 | V4 (O p 92%) | C1 (Hg s 49%, O p 28% and O s 13%) | 0.0572, 0.0186, 0.0103 | 0.0541 | 0.0176 | 0.0097 | allowed |
| 3.782 | V5 (O p 92%) | C1 (Hg s 49%, O p 28% and O s 13%) | 0.1813, 0.0217, 0.0113 | 0.1800 | 0.0216 | 0.0112 | allowed |
| 3.812 | V6 (O p 91%) | C1 (Hg s 49%, O p 28% and O s 13%) | 0.0400, 0.0160, 0.0179 | 0.0400 | 0.0160 | 0.0179 | weak |
| 3.945 | V7 (O p 91%) | C1 (Hg s 49%, O p 28% and O s 13%) | 0.0063, 0.0137, 0.0011 | 0.0066 | 0.0142 | 0.0011 | weak |
| 4.022 | V8 (O p 91%) | C1 (Hg s 49%, O p 28% and O s 13%) | 0.0030, 0.0117, 0.0021 | 0.0032 | 0.0123 | 0.0022 | weak |
| 4.092 | V9 (O p 95%) | C1 (Hg s 49%, O p 28% and O s 13%) | 0.0127, 0.0063, 0.0012 | 0.0137 | 0.0067 | 0.0013 | weak |
| 4.168 | V10 (O p 85%) | C1 (Hg s 49%, O p 28% and O s 13%) | 0.0684, 0.0057, 0.0248 | 0.0749 | 0.0062 | 0.0271 | allowed |
| 4.278 | V11 (O p 90%) | C1 (Hg s 49%, O p 28% and O s 13%) | 0.0134, 0.0121, 0.0100 | 0.0151 | 0.0136 | 0.0112 | weak |
| 4.370 | V1 (O p 80% and Hg d 15%) | C2 (O p 42% and Hg s 40%) | 0.0049, 0.0020, 0.0007 | 0.0056 | 0.0023 | 0.0008 | weak |

The lowest transition, at Γ, goes from O p 80% and Hg d 14% to Hg s 48%, O p 26% and O s 16%. It is allowed, with f = 0.064 along y.

#### The spectrum

These are rows of VASP's imaginary part, every 0.1 eV and then every 0.5, on the 5×4×4 mesh, from just under the gap, before any shift.

```
  frequency dependent IMAGINARY DIELECTRIC FUNCTION (independent particle, no local field effects) density-density
     E(ev)      X         Y         Z        XY        YZ        ZX
    2.600000    0.000000    0.000000    0.000000    0.000000    0.000000    0.000000
    2.700000    0.000000    0.000000    0.000000    0.000000    0.000000    0.000000
    2.800000    0.000000    0.000000    0.000000    0.000000    0.000000    0.000000
    2.900000    0.002424    0.014254    0.007857    0.004664    0.010011    0.003349
    3.000000    0.011926    0.085952    0.056005    0.021717    0.065181    0.016592
    3.100000    0.026091    0.172215    0.143790    0.036513    0.145741    0.033240
    3.200000    0.037021    0.168242    0.203688    0.034216    0.165542    0.040595
    3.300000    0.046425    0.145131    0.229649    0.024950    0.157693    0.040141
    3.400000    0.049774    0.108491    0.123329    0.005400    0.097281    0.021206
    3.500000    0.115373    0.108531    0.150305   -0.004250    0.082112    0.004884
    3.600000    0.349699    0.243349    0.321584   -0.033003    0.145983   -0.016713
    3.700000    0.543620    0.136285    0.375582   -0.042050    0.076042   -0.047028
    3.800000    0.750619    0.079754    0.433532   -0.071310    0.024648    0.011116
    3.900000    0.931406    0.114813    0.472313   -0.148258    0.038570    0.029086
    4.000000    0.981546    0.132773    0.505107   -0.133500    0.047211    0.054120
    4.100000    1.114463    0.172883    0.682946   -0.096841    0.056245    0.063680
    4.200000    0.714334    0.189089    0.742858   -0.076224    0.090356   -0.085793
    4.300000    1.165012    0.281454    0.514957   -0.076498    0.104013   -0.013625
    4.400000    1.107607    0.313747    0.486077   -0.050097    0.080429   -0.196290
    4.500000    0.878660    0.378954    0.531905    0.040255    0.094691   -0.261976
    4.600000    0.726831    0.486084    0.608943    0.042268    0.128504   -0.213478
    4.700000    0.762195    0.664672    0.863545    0.040240    0.171972   -0.306883
    4.800000    1.017385    0.815657    0.888859    0.001846    0.186357   -0.152515
    4.900000    1.122277    0.857230    1.231190    0.019524    0.143912   -0.174998
    5.000000    1.010413    0.844795    0.985880   -0.024122    0.313149   -0.077984
    5.100000    1.078310    1.058676    0.577360   -0.099929    0.238112   -0.117159
    5.200000    0.996662    1.415868    0.675914   -0.311069    0.392019   -0.226815
    5.300000    0.873660    1.425945    0.669543   -0.331202    0.355064   -0.235136
    5.400000    0.950422    1.520819    0.664677   -0.294487    0.413910   -0.244597
    5.500000    0.819392    1.431331    0.595124   -0.221087    0.376337   -0.157362
    5.600000    0.667705    1.333625    0.712989   -0.139221    0.348278   -0.251900
    5.700000    0.477430    1.423665    0.655346   -0.103950    0.462795   -0.220075
    5.800000    0.344778    0.893981    0.568695   -0.105201    0.256152   -0.127767
    5.900000    0.310944    0.766312    0.553163   -0.091048    0.191919   -0.032729
    6.000000    0.361085    0.990750    0.700219   -0.053525    0.218202   -0.000551
    6.100000    0.234256    0.864441    0.598583   -0.033960    0.272010    0.002029
    6.200000    0.235101    0.938884    0.607988   -0.009593    0.310684    0.022429
    6.300000    0.435316    1.551066    0.414356   -0.104618    0.277821   -0.016181
    6.400000    0.323039    1.453451    0.370944   -0.059897    0.280428   -0.019784
    6.500000    0.384107    0.853028    0.321403    0.005583    0.172135   -0.036687
    6.600000    0.323809    0.726634    0.227789    0.009715    0.110362   -0.040903
    6.700000    0.394901    0.601694    0.282046   -0.034384    0.105937   -0.095811
    6.800000    0.422561    0.580317    0.375581   -0.056966    0.130462   -0.148919
    6.900000    0.335738    0.525703    0.291816   -0.029049    0.138832   -0.074654
    7.000000    0.433961    0.581798    0.474815    0.032886    0.055691   -0.039976
    7.100000    0.522467    0.656422    0.434551    0.048875    0.078782   -0.037331
    7.200000    0.493845    0.640744    0.400223    0.067273    0.029131    0.083336
    7.300000    0.870914    1.111948    0.719165    0.168144   -0.082403   -0.087595
    7.400000    0.480889    0.653115    0.534846    0.026802   -0.079962   -0.090245
    7.500000    0.702631    0.853940    0.706783    0.055812   -0.083710   -0.135854
    7.600000    1.106453    1.173342    0.907193    0.009015   -0.016608   -0.282005
    7.700000    0.901949    1.202442    1.245845   -0.046669   -0.023832   -0.350963
    7.800000    1.527797    1.425113    1.351541    0.159451   -0.089858   -0.191128
    7.900000    1.235496    1.250640    1.102754   -0.000971    0.060596   -0.375099
    8.000000    1.542702    1.475558    1.315145   -0.240884    0.113815   -0.384039
    8.100000    1.787310    1.783066    1.399544   -0.229996    0.179640   -0.380706
    8.200000    1.955929    2.316687    1.628299   -0.443813    0.161333   -0.257963
    8.300000    1.883902    2.325532    1.426485   -0.370661    0.302468   -0.276018
    8.400000    4.039561    2.627204    2.098765   -0.876905    0.506076   -1.198753
    8.500000    2.922909    2.095836    1.902691   -0.184394    0.234621   -0.865689
    8.600000    2.862952    2.369851    2.067702   -0.157971    0.235810   -0.713476
    8.700000    2.254363    2.438364    2.034005    0.035928   -0.227650   -0.380754
    8.800000    2.550333    2.409580    2.357261   -0.061434   -0.133851   -0.184385
    8.900000    2.205856    2.616015    1.970852    0.201981    0.025054   -0.180355
    9.000000    2.861410    2.821273    2.405126    0.339597   -0.016849   -0.029857
    9.100000    2.563202    2.365668    1.932817    0.294150    0.000206    0.016398
    9.200000    2.529219    2.494176    2.267991    0.331447    0.266600    0.103253
    9.300000    2.880577    2.403715    2.725496    0.443384    0.280823    0.358435
    9.400000    2.617005    2.510869    2.366593    0.121161    0.016091   -0.031613
    9.500000    2.340526    2.398676    2.194879    0.021321   -0.113997    0.019533
    9.600000    2.278903    2.794562    2.244489   -0.099932    0.042426    0.045868
    9.700000    2.067445    2.573981    2.113235   -0.149659   -0.104550   -0.053092
    9.800000    1.880775    2.704943    1.872321    0.019294    0.030421    0.020745
    9.900000    2.248889    3.116127    2.023453   -0.137812   -0.023297    0.039371
   10.000000    2.213793    3.102190    2.162276   -0.026581   -0.134241    0.057397
   10.100000    1.996550    3.066373    1.799984   -0.020286   -0.117338    0.112738
   10.200000    1.972244    3.072145    1.806056   -0.054647   -0.119332    0.152262
   10.300000    2.154451    3.140721    1.883655    0.053328   -0.251302   -0.049601
   10.400000    1.966456    2.705130    1.835613    0.096073   -0.277471    0.031162
   10.500000    2.002860    2.501734    2.066775    0.098745   -0.303262    0.047759
   10.600000    2.027086    2.432071    2.056596    0.057628   -0.171319    0.017472
   10.700000    2.172461    2.645022    2.222595    0.145847   -0.300904   -0.065328
   10.800000    1.910019    2.400184    2.010467   -0.044979   -0.383046   -0.103170
   10.900000    1.924751    2.189494    1.976556    0.070055   -0.332025    0.078247
   11.000000    1.629084    1.865727    1.851672   -0.059520   -0.195125    0.012997
   11.100000    1.753376    1.801860    1.817641    0.012631   -0.222718    0.088338
   11.200000    1.701338    1.813251    1.950786    0.067507   -0.167978    0.118218
   11.300000    1.616001    1.609429    1.799331    0.127737   -0.167411    0.190056
   11.400000    1.789774    1.812163    1.894290    0.112162   -0.131934    0.179954
   11.500000    1.613327    1.726303    1.870764    0.112609   -0.127774    0.267301
   11.600000    1.588926    1.715161    1.878159    0.160717   -0.077568    0.220714
   11.700000    1.547852    1.703796    1.785260    0.149868   -0.031875    0.169839
   11.800000    1.466622    1.586499    1.620553    0.106799   -0.034511    0.169149
   11.900000    1.537815    1.665976    1.735900    0.125142   -0.009094    0.172007
   12.000000    1.574209    1.594660    1.768726    0.112554    0.036691    0.123863
   12.100000    1.705897    1.540176    1.728241    0.118426   -0.020593    0.051776
   12.200000    1.643166    1.480729    1.699523    0.100614   -0.035601    0.031363
   12.300000    1.746633    1.549681    1.786821    0.031334    0.009777    0.050730
   12.400000    1.863758    1.589544    1.995893    0.062094    0.023241    0.052610
   12.500000    1.732058    1.496961    1.953655    0.064728    0.126029    0.018416
   12.600000    1.725539    1.604497    1.929831    0.053193    0.051688    0.014425
   12.700000    1.745971    1.566497    1.919551   -0.027744    0.091101   -0.037484
   12.800000    1.902977    1.615747    1.912311    0.063223   -0.055238    0.117409
   13.000000    1.710112    1.789872    1.901119    0.009538   -0.080999    0.008946
   13.500000    1.874400    1.823186    2.010656   -0.000042   -0.044449    0.067025
   14.000000    1.828559    1.613169    1.905751    0.064277   -0.139649   -0.018363
   14.500000    1.956157    1.943754    1.970354    0.006749   -0.093662   -0.012789
   15.000000    1.892688    2.062196    1.880975   -0.033552   -0.163594   -0.065284
   15.500000    1.991986    2.285115    2.037558   -0.039085   -0.030755   -0.081654
   16.000000    2.064473    2.304376    2.082985   -0.157767   -0.035169   -0.088764
   16.500000    1.978224    2.024771    2.110310    0.010073    0.038102    0.066131
   17.000000    2.051509    2.081708    1.913944    0.050868    0.040567   -0.060894
   17.500000    1.955421    2.084002    1.839836   -0.042704   -0.009437   -0.148575
   18.000000    1.979405    2.151071    1.673544   -0.031353   -0.079665   -0.189704
   18.500000    1.858162    2.120957    1.560282    0.027508   -0.084035   -0.106368
   19.000000    1.844586    1.947224    1.646194   -0.055392   -0.039891   -0.145085
   19.500000    1.813825    1.911191    1.521024   -0.084704   -0.032315   -0.168710
   20.000000    1.748374    1.807646    1.596742    0.002382   -0.007540   -0.117049
   20.500000    1.736696    1.760948    1.418869   -0.051164    0.053721   -0.050619
   21.000000    1.638154    1.623273    1.433477   -0.070058    0.022925   -0.053494
   21.500000    1.494500    1.515547    1.268895   -0.071398    0.019192   -0.026316
   22.000000    1.400182    1.375702    1.245113   -0.017975   -0.014533    0.041081
   22.500000    1.164497    1.260623    1.057915   -0.017103   -0.024392    0.051151
   23.000000    1.039691    1.109657    1.003408    0.011498   -0.054791    0.050281
   23.500000    0.989965    1.066754    0.915851    0.053557   -0.045243   -0.016809
```

Every transition under 30 eV was moved up by the 1.243 eV that brings the gap to HSE06's, with its dipole kept, and ε₁ was found again. That takes the mean static permittivity from 2.81 to 2.61, with principal values from 2.48 to 2.73.

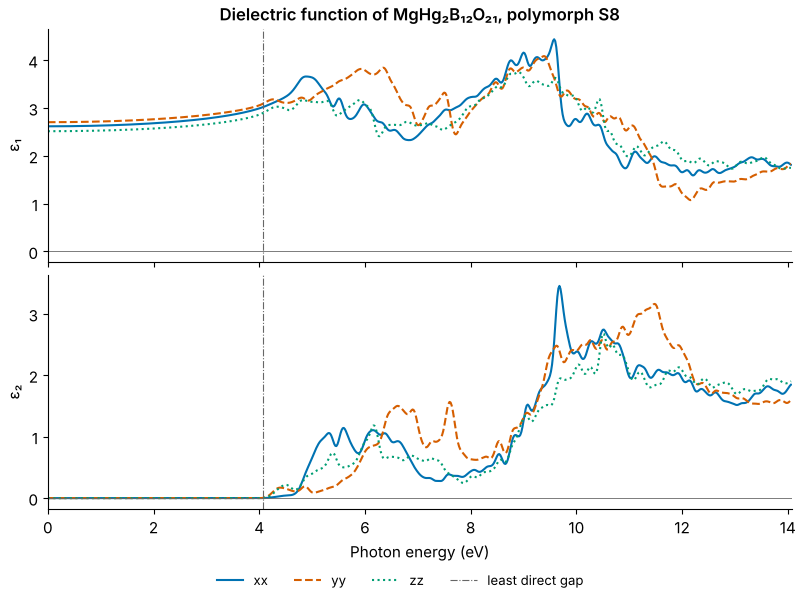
The real (top) and imaginary (bottom) diagonal parts of the dielectric tensor from independent transitions in r²SCAN+rVV10, moved up by 1.24 eV to HSE06's gap, smoothed by 0.05 eV.

The table gives the tensor that results, in the axes above, each value as a mean over 0.02 eV. The complex index is n + ik = √ε, the absorption coefficient is α = 4πk/λ, and the reflectance face on is |(√ε − 1)/(√ε + 1)|². In the table n, k and α are those of the mean of the tensor's diagonal, and R is the mean over its three principal polarisations.

| Energy (eV) | ε₁ xx | ε₁ yy | ε₁ zz | ε₁ xy | ε₁ xz | ε₁ yz | ε₂ xx | ε₂ yy | ε₂ zz | ε₂ xy | ε₂ xz | ε₂ yz | n | k | α (1/µm) | R (%) |
| --- | --- | --- | --- | --- | --- | --- | --- | --- | --- | --- | --- | --- | --- | --- | --- | --- |
| 0.0 | 2.62 | 2.70 | 2.52 | -0.02 | -0.07 | 0.05 | 0.00 | 0.00 | 0.00 | 0.00 | 0.00 | 0.00 | 1.616 | 0.000 | 0.00 | 5.5 |
| 0.5 | 2.62 | 2.71 | 2.52 | -0.02 | -0.07 | 0.05 | 0.00 | 0.00 | 0.00 | 0.00 | 0.00 | 0.00 | 1.617 | 0.000 | 0.00 | 5.6 |
| 1.0 | 2.63 | 2.72 | 2.53 | -0.02 | -0.07 | 0.05 | 0.00 | 0.00 | 0.00 | 0.00 | 0.00 | 0.00 | 1.621 | 0.000 | 0.00 | 5.6 |
| 1.5 | 2.65 | 2.74 | 2.55 | -0.03 | -0.07 | 0.05 | 0.00 | 0.00 | 0.00 | 0.00 | 0.00 | 0.00 | 1.626 | 0.000 | 0.00 | 5.7 |
| 2.0 | 2.68 | 2.76 | 2.57 | -0.03 | -0.07 | 0.06 | 0.00 | 0.00 | 0.00 | 0.00 | 0.00 | 0.00 | 1.635 | 0.000 | 0.00 | 5.8 |
| 2.5 | 2.72 | 2.80 | 2.61 | -0.03 | -0.08 | 0.06 | 0.00 | 0.00 | 0.00 | 0.00 | 0.00 | 0.00 | 1.646 | 0.000 | 0.00 | 6.0 |
| 3.0 | 2.78 | 2.86 | 2.66 | -0.03 | -0.08 | 0.07 | 0.00 | 0.00 | 0.00 | 0.00 | 0.00 | 0.00 | 1.663 | 0.000 | 0.00 | 6.2 |
| 3.1 | 2.79 | 2.87 | 2.67 | -0.03 | -0.08 | 0.08 | 0.00 | 0.00 | 0.00 | 0.00 | 0.00 | 0.00 | 1.666 | 0.000 | 0.00 | 6.2 |
| 3.2 | 2.81 | 2.88 | 2.68 | -0.03 | -0.08 | 0.08 | 0.00 | 0.00 | 0.00 | 0.00 | 0.00 | 0.00 | 1.671 | 0.000 | 0.00 | 6.3 |
| 3.3 | 2.82 | 2.90 | 2.70 | -0.03 | -0.08 | 0.08 | 0.00 | 0.00 | 0.00 | 0.00 | 0.00 | 0.00 | 1.675 | 0.000 | 0.00 | 6.4 |
| 3.4 | 2.84 | 2.91 | 2.71 | -0.03 | -0.09 | 0.09 | 0.00 | 0.00 | 0.00 | 0.00 | 0.00 | 0.00 | 1.680 | 0.000 | 0.00 | 6.4 |
| 3.5 | 2.86 | 2.93 | 2.73 | -0.03 | -0.09 | 0.09 | 0.00 | 0.00 | 0.00 | 0.00 | 0.00 | 0.00 | 1.685 | 0.000 | 0.00 | 6.5 |
| 3.6 | 2.88 | 2.95 | 2.75 | -0.03 | -0.09 | 0.10 | 0.00 | 0.00 | 0.00 | 0.00 | 0.00 | 0.00 | 1.691 | 0.000 | 0.00 | 6.6 |
| 3.7 | 2.90 | 2.97 | 2.77 | -0.04 | -0.09 | 0.10 | 0.00 | 0.00 | 0.00 | 0.00 | 0.00 | 0.00 | 1.698 | 0.000 | 0.00 | 6.7 |
| 3.8 | 2.93 | 2.99 | 2.80 | -0.04 | -0.09 | 0.11 | 0.00 | 0.00 | 0.00 | 0.00 | 0.00 | 0.00 | 1.705 | 0.000 | 0.00 | 6.8 |
| 3.9 | 2.96 | 3.02 | 2.82 | -0.04 | -0.09 | 0.12 | 0.00 | 0.00 | 0.00 | 0.00 | 0.00 | 0.00 | 1.713 | 0.000 | 0.00 | 6.9 |
| 4.0 | 2.99 | 3.05 | 2.86 | -0.04 | -0.09 | 0.14 | 0.00 | 0.00 | 0.00 | 0.00 | 0.00 | 0.00 | 1.723 | 0.000 | 0.00 | 7.0 |
| 4.1 | 3.03 | 3.11 | 2.91 | -0.03 | -0.09 | 0.16 | 0.00 | 0.00 | 0.00 | 0.00 | 0.00 | 0.00 | 1.736 | 0.000 | 0.02 | 7.2 |
| 4.2 | 3.08 | 3.17 | 2.98 | -0.03 | -0.08 | 0.21 | 0.01 | 0.05 | 0.03 | 0.01 | 0.01 | 0.03 | 1.754 | 0.008 | 0.34 | 7.5 |
| 4.3 | 3.13 | 3.19 | 3.03 | -0.04 | -0.09 | 0.21 | 0.02 | 0.14 | 0.10 | 0.03 | 0.03 | 0.11 | 1.765 | 0.025 | 1.09 | 7.7 |
| 4.4 | 3.17 | 3.13 | 3.02 | -0.06 | -0.10 | 0.15 | 0.03 | 0.18 | 0.18 | 0.04 | 0.04 | 0.16 | 1.763 | 0.037 | 1.67 | 7.7 |
| 4.5 | 3.23 | 3.11 | 2.99 | -0.08 | -0.12 | 0.09 | 0.04 | 0.16 | 0.23 | 0.03 | 0.04 | 0.17 | 1.764 | 0.041 | 1.87 | 7.7 |
| 4.6 | 3.31 | 3.11 | 2.93 | -0.10 | -0.15 | 0.04 | 0.04 | 0.12 | 0.16 | 0.01 | 0.03 | 0.12 | 1.767 | 0.031 | 1.45 | 7.7 |
| 4.7 | 3.46 | 3.17 | 3.06 | -0.10 | -0.16 | 0.06 | 0.08 | 0.11 | 0.12 | 0.00 | 0.01 | 0.09 | 1.797 | 0.028 | 1.36 | 8.1 |
| 4.8 | 3.64 | 3.25 | 3.19 | -0.12 | -0.16 | 0.10 | 0.22 | 0.15 | 0.22 | -0.01 | -0.01 | 0.09 | 1.834 | 0.053 | 2.60 | 8.7 |
| 4.9 | 3.66 | 3.14 | 3.14 | -0.11 | -0.15 | 0.02 | 0.46 | 0.20 | 0.37 | -0.05 | -0.05 | 0.12 | 1.823 | 0.095 | 4.71 | 8.6 |
| 5.0 | 3.66 | 3.21 | 3.14 | -0.14 | -0.11 | 0.05 | 0.65 | 0.07 | 0.39 | -0.03 | 0.00 | 0.02 | 1.829 | 0.100 | 5.09 | 8.7 |
| 5.1 | 3.56 | 3.30 | 3.12 | -0.13 | -0.13 | 0.09 | 0.86 | 0.10 | 0.46 | -0.12 | 0.02 | 0.03 | 1.828 | 0.130 | 6.72 | 8.8 |
| 5.2 | 3.38 | 3.35 | 3.12 | -0.05 | -0.16 | 0.11 | 0.97 | 0.12 | 0.48 | -0.15 | 0.04 | 0.04 | 1.818 | 0.144 | 7.60 | 8.8 |
| 5.3 | 3.28 | 3.42 | 3.17 | -0.01 | -0.22 | 0.12 | 1.11 | 0.17 | 0.61 | -0.10 | 0.09 | 0.07 | 1.823 | 0.173 | 9.27 | 9.0 |
| 5.4 | 2.88 | 3.46 | 2.95 | 0.02 | -0.28 | 0.15 | 0.95 | 0.18 | 0.86 | -0.09 | -0.05 | 0.06 | 1.770 | 0.187 | 10.26 | 8.3 |
| 5.5 | 3.37 | 3.56 | 2.86 | 0.00 | -0.25 | 0.15 | 0.88 | 0.23 | 0.49 | -0.05 | 0.00 | 0.09 | 1.813 | 0.147 | 8.18 | 8.6 |
| 5.6 | 2.96 | 3.59 | 2.94 | 0.04 | -0.36 | 0.13 | 1.23 | 0.31 | 0.49 | -0.06 | -0.13 | 0.10 | 1.788 | 0.190 | 10.77 | 8.5 |
| 5.7 | 2.77 | 3.66 | 3.02 | 0.04 | -0.27 | 0.16 | 0.94 | 0.35 | 0.54 | 0.03 | -0.26 | 0.08 | 1.783 | 0.171 | 9.89 | 8.3 |
| 5.8 | 2.79 | 3.75 | 3.10 | -0.01 | -0.17 | 0.18 | 0.77 | 0.41 | 0.57 | 0.03 | -0.22 | 0.13 | 1.799 | 0.162 | 9.53 | 8.5 |
| 5.9 | 2.97 | 3.82 | 3.21 | -0.06 | -0.20 | 0.20 | 0.67 | 0.56 | 0.70 | 0.05 | -0.23 | 0.15 | 1.835 | 0.176 | 10.52 | 9.0 |
| 6.0 | 3.12 | 3.80 | 3.05 | -0.09 | -0.02 | 0.17 | 0.97 | 0.77 | 0.93 | 0.06 | -0.34 | 0.17 | 1.840 | 0.242 | 14.72 | 9.5 |
| 6.1 | 2.93 | 3.70 | 3.06 | -0.13 | -0.05 | 0.18 | 1.08 | 0.84 | 1.02 | 0.04 | -0.13 | 0.17 | 1.817 | 0.269 | 16.66 | 9.3 |
| 6.2 | 2.75 | 3.69 | 2.51 | -0.19 | -0.05 | 0.24 | 1.13 | 0.86 | 1.24 | -0.01 | -0.10 | 0.29 | 1.754 | 0.307 | 19.27 | 8.7 |
| 6.3 | 2.72 | 3.81 | 2.35 | -0.24 | -0.11 | 0.11 | 0.97 | 0.89 | 0.64 | -0.03 | -0.10 | 0.23 | 1.738 | 0.240 | 15.30 | 7.9 |
| 6.4 | 2.59 | 3.86 | 2.66 | -0.29 | -0.18 | 0.22 | 1.10 | 1.33 | 0.64 | -0.28 | -0.21 | 0.34 | 1.766 | 0.290 | 18.78 | 8.6 |
| 6.5 | 2.52 | 3.54 | 2.65 | -0.10 | -0.10 | 0.09 | 0.90 | 1.43 | 0.68 | -0.31 | -0.23 | 0.35 | 1.730 | 0.289 | 19.07 | 8.2 |
| 6.6 | 2.56 | 3.38 | 2.67 | 0.02 | -0.06 | 0.09 | 0.95 | 1.54 | 0.69 | -0.34 | -0.26 | 0.41 | 1.722 | 0.308 | 20.61 | 8.3 |
| 6.7 | 2.39 | 3.14 | 2.65 | 0.09 | 0.00 | -0.01 | 0.89 | 1.44 | 0.59 | -0.23 | -0.15 | 0.39 | 1.676 | 0.290 | 19.69 | 7.6 |
| 6.8 | 2.33 | 3.03 | 2.72 | 0.11 | -0.05 | -0.04 | 0.72 | 1.32 | 0.67 | -0.12 | -0.20 | 0.35 | 1.664 | 0.271 | 18.68 | 7.3 |
| 6.9 | 2.33 | 3.05 | 2.66 | 0.10 | 0.06 | 0.00 | 0.55 | 1.60 | 0.71 | -0.19 | -0.28 | 0.48 | 1.661 | 0.286 | 20.03 | 7.5 |
| 7.0 | 2.41 | 2.55 | 2.62 | 0.07 | 0.12 | -0.25 | 0.42 | 1.19 | 0.65 | -0.10 | -0.18 | 0.40 | 1.607 | 0.235 | 16.64 | 6.6 |
| 7.1 | 2.54 | 2.76 | 2.63 | 0.11 | 0.13 | -0.21 | 0.34 | 0.88 | 0.63 | -0.11 | -0.07 | 0.23 | 1.636 | 0.189 | 13.59 | 6.4 |
| 7.2 | 2.67 | 3.09 | 2.75 | 0.11 | 0.06 | -0.12 | 0.32 | 0.80 | 0.64 | -0.08 | -0.01 | 0.17 | 1.693 | 0.174 | 12.72 | 7.0 |
| 7.3 | 2.67 | 2.97 | 2.60 | 0.12 | 0.04 | -0.09 | 0.28 | 0.90 | 0.62 | -0.06 | -0.02 | 0.23 | 1.667 | 0.179 | 13.26 | 6.8 |
| 7.4 | 2.80 | 3.14 | 2.62 | 0.07 | -0.01 | -0.13 | 0.33 | 0.97 | 0.66 | -0.05 | 0.03 | 0.35 | 1.700 | 0.192 | 14.38 | 7.3 |
| 7.5 | 3.01 | 3.39 | 2.52 | 0.05 | -0.06 | -0.19 | 0.29 | 1.04 | 0.45 | -0.07 | -0.01 | 0.25 | 1.733 | 0.171 | 12.99 | 7.6 |
| 7.6 | 2.91 | 2.93 | 2.64 | 0.12 | -0.07 | -0.19 | 0.41 | 1.75 | 0.40 | -0.08 | -0.01 | 0.29 | 1.700 | 0.250 | 19.29 | 8.0 |
| 7.7 | 3.00 | 2.24 | 2.69 | 0.09 | -0.09 | -0.35 | 0.35 | 1.20 | 0.32 | 0.02 | -0.02 | 0.28 | 1.637 | 0.190 | 14.81 | 6.9 |
| 7.8 | 3.02 | 2.61 | 2.76 | 0.07 | -0.10 | -0.30 | 0.35 | 0.78 | 0.27 | 0.01 | -0.04 | 0.14 | 1.679 | 0.139 | 10.98 | 6.8 |
| 7.9 | 3.18 | 2.71 | 2.96 | 0.04 | -0.13 | -0.25 | 0.35 | 0.67 | 0.23 | -0.01 | -0.05 | 0.11 | 1.721 | 0.121 | 9.71 | 7.3 |
| 8.0 | 3.21 | 2.91 | 3.05 | 0.06 | -0.11 | -0.22 | 0.46 | 0.68 | 0.40 | -0.06 | -0.16 | 0.14 | 1.754 | 0.146 | 11.82 | 7.8 |
| 8.1 | 3.19 | 3.04 | 3.06 | 0.09 | 0.00 | -0.24 | 0.50 | 0.66 | 0.34 | -0.02 | -0.13 | 0.13 | 1.765 | 0.142 | 11.66 | 8.0 |
| 8.2 | 3.36 | 3.14 | 3.25 | 0.05 | -0.08 | -0.27 | 0.47 | 0.73 | 0.42 | 0.10 | 0.00 | 0.08 | 1.809 | 0.149 | 12.38 | 8.6 |
| 8.3 | 3.46 | 3.25 | 3.23 | 0.05 | -0.08 | -0.22 | 0.56 | 0.79 | 0.42 | 0.06 | -0.02 | 0.03 | 1.827 | 0.162 | 13.59 | 8.9 |
| 8.4 | 3.52 | 3.46 | 3.35 | 0.05 | -0.08 | -0.26 | 0.53 | 0.62 | 0.50 | 0.07 | 0.01 | 0.05 | 1.862 | 0.148 | 12.59 | 9.3 |
| 8.5 | 3.72 | 3.62 | 3.49 | 0.05 | -0.26 | -0.29 | 0.70 | 0.90 | 0.53 | 0.11 | 0.03 | -0.02 | 1.909 | 0.186 | 16.00 | 10.1 |
| 8.6 | 3.41 | 3.20 | 3.33 | -0.11 | -0.22 | -0.20 | 0.56 | 0.74 | 0.58 | 0.11 | -0.09 | -0.07 | 1.828 | 0.172 | 14.97 | 8.9 |
| 8.7 | 3.89 | 3.74 | 3.64 | -0.07 | -0.26 | -0.13 | 0.55 | 0.68 | 0.57 | 0.03 | -0.15 | -0.10 | 1.944 | 0.154 | 13.62 | 10.5 |
| 8.8 | 3.97 | 3.71 | 3.65 | -0.09 | -0.24 | -0.07 | 1.09 | 1.20 | 0.96 | -0.01 | -0.26 | -0.08 | 1.963 | 0.276 | 24.63 | 11.3 |
| 8.9 | 3.86 | 3.83 | 3.88 | -0.08 | -0.26 | -0.08 | 0.97 | 1.11 | 1.01 | -0.01 | -0.29 | -0.05 | 1.982 | 0.260 | 23.43 | 11.5 |
| 9.0 | 4.32 | 3.93 | 3.73 | 0.01 | -0.09 | -0.07 | 1.22 | 1.31 | 1.34 | 0.05 | -0.29 | -0.13 | 2.024 | 0.319 | 29.10 | 12.4 |
| 9.1 | 3.60 | 3.69 | 3.32 | -0.35 | -0.25 | 0.10 | 1.60 | 1.34 | 1.32 | 0.12 | -0.12 | 0.01 | 1.917 | 0.370 | 34.16 | 11.3 |
| 9.2 | 4.08 | 4.05 | 3.59 | -0.40 | -0.16 | 0.07 | 1.44 | 1.41 | 1.28 | -0.26 | -0.41 | 0.18 | 2.007 | 0.343 | 32.00 | 12.3 |
| 9.3 | 4.05 | 4.04 | 3.51 | -0.19 | -0.10 | 0.03 | 1.90 | 1.76 | 1.57 | -0.21 | -0.19 | 0.04 | 2.013 | 0.433 | 40.84 | 13.1 |
| 9.4 | 3.98 | 4.17 | 3.47 | -0.17 | 0.00 | -0.02 | 1.79 | 1.94 | 1.48 | -0.32 | -0.27 | 0.13 | 2.015 | 0.431 | 41.02 | 13.1 |
| 9.5 | 4.16 | 3.87 | 3.46 | -0.03 | -0.22 | 0.06 | 1.93 | 2.37 | 1.48 | -0.38 | -0.29 | 0.28 | 2.014 | 0.478 | 46.06 | 13.5 |
| 9.6 | 4.85 | 3.69 | 3.77 | -0.07 | -0.48 | -0.09 | 2.61 | 2.50 | 1.60 | -0.57 | -0.67 | 0.46 | 2.095 | 0.533 | 51.88 | 15.0 |
| 9.7 | 2.88 | 3.08 | 3.31 | 0.69 | 0.19 | -0.36 | 3.66 | 2.31 | 2.00 | -0.51 | -1.00 | 0.34 | 1.893 | 0.702 | 69.00 | 15.4 |
| 9.8 | 2.68 | 3.46 | 3.33 | 0.40 | 0.47 | -0.39 | 2.74 | 2.22 | 1.92 | 0.00 | -0.57 | 0.18 | 1.879 | 0.610 | 60.63 | 13.9 |
| 9.9 | 2.67 | 3.33 | 3.31 | 0.44 | 0.55 | -0.60 | 2.28 | 2.44 | 1.84 | -0.12 | -0.43 | -0.01 | 1.857 | 0.589 | 59.08 | 13.4 |
| 10.0 | 2.89 | 3.18 | 3.30 | 0.35 | 0.53 | -0.22 | 2.42 | 2.31 | 2.13 | 0.05 | -0.19 | -0.21 | 1.869 | 0.612 | 62.06 | 13.4 |
| 10.1 | 2.70 | 3.18 | 2.88 | 0.51 | 0.42 | -0.07 | 2.15 | 2.53 | 2.08 | 0.01 | -0.13 | -0.07 | 1.817 | 0.619 | 63.42 | 12.8 |
| 10.2 | 2.98 | 3.03 | 3.10 | 0.41 | 0.50 | -0.15 | 2.20 | 2.27 | 1.90 | 0.18 | -0.07 | 0.03 | 1.837 | 0.579 | 59.85 | 12.5 |
| 10.3 | 2.64 | 2.68 | 2.79 | 0.21 | 0.41 | -0.11 | 2.51 | 2.56 | 2.07 | 0.37 | 0.03 | -0.05 | 1.775 | 0.670 | 69.93 | 12.9 |
| 10.4 | 2.61 | 2.86 | 3.14 | 0.14 | 0.43 | 0.06 | 2.46 | 2.37 | 1.90 | 0.29 | -0.14 | 0.04 | 1.804 | 0.622 | 65.57 | 12.7 |
| 10.5 | 2.46 | 2.66 | 2.81 | -0.05 | 0.31 | -0.31 | 2.96 | 2.86 | 3.13 | 0.62 | 0.42 | 0.51 | 1.820 | 0.819 | 87.18 | 15.6 |
| 10.6 | 2.27 | 2.91 | 2.55 | -0.25 | 0.04 | -0.45 | 2.70 | 2.42 | 2.32 | 0.14 | -0.01 | 0.08 | 1.754 | 0.706 | 75.89 | 13.5 |
| 10.7 | 2.03 | 2.72 | 2.26 | -0.23 | 0.22 | -0.40 | 2.51 | 2.62 | 2.70 | 0.04 | 0.01 | -0.08 | 1.709 | 0.764 | 82.87 | 13.9 |
| 10.8 | 1.95 | 2.91 | 2.29 | -0.20 | 0.23 | -0.19 | 2.75 | 2.68 | 2.42 | -0.02 | 0.18 | -0.04 | 1.721 | 0.761 | 83.30 | 13.9 |
| 10.9 | 1.77 | 2.45 | 2.05 | -0.08 | 0.07 | -0.28 | 2.46 | 2.93 | 2.46 | -0.16 | -0.04 | -0.16 | 1.649 | 0.794 | 87.67 | 13.8 |
| 11.0 | 1.85 | 2.64 | 1.97 | 0.08 | 0.18 | -0.23 | 1.90 | 2.61 | 2.07 | -0.09 | 0.01 | 0.01 | 1.617 | 0.679 | 75.70 | 11.5 |
| 11.1 | 2.17 | 2.67 | 2.22 | -0.01 | 0.18 | -0.29 | 1.98 | 2.84 | 1.85 | -0.11 | 0.03 | -0.04 | 1.672 | 0.665 | 74.80 | 11.7 |
| 11.2 | 1.93 | 2.32 | 2.14 | 0.11 | 0.21 | -0.34 | 2.12 | 2.90 | 2.09 | -0.05 | -0.01 | -0.10 | 1.630 | 0.726 | 82.47 | 12.4 |
| 11.3 | 1.92 | 2.31 | 2.00 | 0.06 | 0.20 | -0.28 | 2.21 | 3.13 | 1.90 | 0.05 | 0.05 | -0.13 | 1.622 | 0.744 | 85.21 | 12.6 |
| 11.4 | 1.95 | 2.07 | 2.18 | 0.08 | 0.12 | -0.29 | 1.89 | 3.10 | 1.78 | -0.12 | 0.20 | -0.12 | 1.600 | 0.705 | 81.49 | 11.8 |
| 11.5 | 2.03 | 1.69 | 2.19 | 0.18 | -0.02 | -0.34 | 2.07 | 3.27 | 1.85 | -0.04 | 0.07 | -0.18 | 1.592 | 0.752 | 87.68 | 12.7 |
| 11.6 | 1.80 | 1.28 | 2.22 | 0.12 | 0.11 | -0.25 | 2.08 | 2.81 | 1.82 | 0.13 | 0.04 | -0.29 | 1.518 | 0.737 | 86.60 | 12.0 |
| 11.7 | 1.83 | 1.34 | 2.29 | 0.11 | 0.08 | -0.21 | 2.08 | 2.59 | 2.10 | 0.03 | 0.07 | -0.22 | 1.536 | 0.734 | 87.07 | 12.1 |
| 11.8 | 1.76 | 1.29 | 2.06 | 0.02 | 0.06 | -0.12 | 1.96 | 2.43 | 2.01 | 0.19 | 0.05 | -0.18 | 1.490 | 0.717 | 85.71 | 11.4 |
| 11.9 | 1.87 | 1.52 | 2.15 | 0.07 | 0.01 | -0.23 | 2.04 | 2.51 | 2.12 | 0.05 | 0.01 | -0.27 | 1.539 | 0.722 | 87.11 | 11.7 |
| 12.0 | 1.60 | 1.19 | 1.85 | -0.05 | 0.14 | -0.16 | 1.89 | 2.36 | 2.12 | 0.05 | -0.13 | -0.31 | 1.445 | 0.735 | 89.36 | 11.4 |
| 12.1 | 1.81 | 1.19 | 1.96 | 0.07 | 0.25 | -0.01 | 1.88 | 2.28 | 1.95 | 0.10 | -0.04 | -0.39 | 1.462 | 0.697 | 85.46 | 10.9 |
| 12.2 | 1.48 | 1.05 | 1.81 | -0.01 | 0.13 | 0.06 | 1.89 | 1.92 | 1.95 | -0.02 | 0.08 | -0.14 | 1.387 | 0.692 | 85.53 | 10.4 |
| 12.3 | 1.77 | 1.28 | 1.94 | 0.11 | 0.20 | 0.01 | 1.77 | 1.84 | 1.86 | -0.03 | 0.09 | -0.24 | 1.437 | 0.634 | 79.10 | 9.5 |
| 12.4 | 1.62 | 1.28 | 1.91 | 0.11 | 0.18 | 0.05 | 1.82 | 1.93 | 1.98 | 0.06 | 0.14 | -0.24 | 1.431 | 0.667 | 83.84 | 10.0 |
| 12.5 | 1.64 | 1.25 | 1.76 | 0.12 | 0.18 | 0.06 | 1.71 | 1.76 | 1.91 | 0.10 | 0.10 | -0.18 | 1.400 | 0.641 | 81.17 | 9.3 |
| 12.6 | 1.82 | 1.56 | 1.95 | 0.07 | 0.15 | 0.08 | 1.78 | 1.78 | 1.79 | 0.17 | 0.16 | -0.16 | 1.466 | 0.608 | 77.63 | 9.1 |
| 12.7 | 1.64 | 1.46 | 1.88 | 0.04 | 0.13 | 0.08 | 1.66 | 1.73 | 1.84 | 0.11 | 0.25 | -0.10 | 1.426 | 0.611 | 78.61 | 8.9 |
| 12.8 | 1.72 | 1.49 | 1.86 | 0.06 | 0.02 | 0.09 | 1.56 | 1.72 | 1.91 | 0.13 | 0.24 | -0.09 | 1.434 | 0.604 | 78.36 | 8.8 |
| 12.9 | 1.69 | 1.45 | 1.72 | -0.02 | -0.03 | 0.08 | 1.54 | 1.69 | 1.86 | 0.16 | 0.21 | -0.05 | 1.408 | 0.602 | 78.68 | 8.6 |
| 13.0 | 1.73 | 1.44 | 1.72 | -0.04 | -0.02 | 0.06 | 1.52 | 1.63 | 1.66 | 0.10 | 0.16 | -0.04 | 1.400 | 0.573 | 75.47 | 8.1 |
| 13.1 | 1.89 | 1.53 | 1.88 | -0.02 | -0.06 | 0.06 | 1.60 | 1.64 | 1.78 | 0.14 | 0.19 | 0.00 | 1.449 | 0.578 | 76.73 | 8.5 |
| 13.2 | 1.90 | 1.48 | 1.83 | -0.05 | -0.10 | 0.02 | 1.52 | 1.59 | 1.81 | 0.12 | 0.12 | 0.06 | 1.437 | 0.571 | 76.34 | 8.3 |
| 13.3 | 1.98 | 1.54 | 1.85 | -0.05 | -0.14 | -0.01 | 1.58 | 1.50 | 1.70 | 0.09 | 0.12 | -0.05 | 1.447 | 0.551 | 74.25 | 8.1 |
| 13.4 | 1.90 | 1.58 | 1.88 | -0.08 | -0.09 | -0.02 | 1.73 | 1.55 | 1.77 | 0.10 | 0.03 | -0.02 | 1.457 | 0.579 | 78.59 | 8.6 |
| 13.5 | 1.96 | 1.67 | 1.96 | -0.11 | -0.06 | 0.04 | 1.75 | 1.56 | 1.78 | 0.05 | 0.03 | -0.04 | 1.480 | 0.572 | 78.31 | 8.6 |
| 13.6 | 1.90 | 1.66 | 1.97 | -0.06 | -0.07 | 0.03 | 1.84 | 1.57 | 1.95 | 0.00 | 0.06 | 0.00 | 1.485 | 0.602 | 82.97 | 9.1 |
| 13.7 | 1.78 | 1.67 | 1.83 | -0.05 | -0.06 | 0.02 | 1.79 | 1.56 | 1.91 | 0.08 | 0.03 | 0.12 | 1.457 | 0.602 | 83.58 | 8.9 |
| 13.8 | 1.81 | 1.80 | 1.82 | -0.09 | -0.06 | -0.08 | 1.78 | 1.61 | 1.97 | 0.07 | 0.05 | 0.06 | 1.476 | 0.606 | 84.72 | 9.2 |
| 13.9 | 1.82 | 1.73 | 1.74 | -0.10 | -0.03 | -0.10 | 1.67 | 1.61 | 1.87 | 0.00 | -0.03 | 0.03 | 1.454 | 0.590 | 83.13 | 8.7 |
| 14.0 | 1.91 | 1.80 | 1.75 | -0.03 | 0.05 | -0.18 | 1.74 | 1.47 | 1.81 | 0.03 | 0.06 | -0.01 | 1.466 | 0.570 | 80.94 | 8.5 |
| 14.5 | 1.85 | 1.81 | 1.79 | -0.09 | -0.03 | -0.12 | 1.88 | 1.72 | 1.89 | 0.02 | 0.05 | -0.13 | 1.482 | 0.617 | 90.67 | 9.4 |
| 15.0 | 1.72 | 1.75 | 1.62 | -0.03 | -0.11 | -0.07 | 1.89 | 1.82 | 1.99 | -0.02 | 0.03 | -0.20 | 1.457 | 0.653 | 99.22 | 9.8 |
| 15.5 | 1.65 | 1.70 | 1.49 | -0.04 | -0.12 | 0.02 | 1.88 | 1.91 | 2.01 | 0.01 | -0.04 | -0.16 | 1.437 | 0.672 | 105.60 | 10.1 |
| 16.0 | 1.50 | 1.64 | 1.50 | -0.09 | -0.14 | 0.09 | 1.88 | 2.13 | 1.96 | -0.03 | -0.06 | -0.09 | 1.426 | 0.698 | 113.19 | 10.5 |
| 16.5 | 1.52 | 1.59 | 1.53 | 0.00 | -0.03 | 0.12 | 1.99 | 2.32 | 2.03 | -0.04 | -0.04 | -0.11 | 1.444 | 0.732 | 122.42 | 11.3 |
| 17.0 | 1.31 | 1.29 | 1.26 | 0.01 | 0.01 | 0.06 | 2.07 | 2.19 | 2.09 | -0.09 | -0.09 | -0.02 | 1.371 | 0.773 | 133.12 | 11.8 |
| 17.5 | 1.12 | 1.02 | 0.91 | -0.02 | -0.03 | 0.06 | 2.20 | 2.03 | 2.36 | 0.01 | 0.21 | 0.05 | 1.311 | 0.838 | 148.61 | 13.2 |
| 18.0 | 0.98 | 1.10 | 0.66 | 0.02 | -0.21 | -0.02 | 2.01 | 2.14 | 2.10 | -0.03 | 0.02 | 0.01 | 1.262 | 0.826 | 150.62 | 13.2 |
| 18.5 | 0.94 | 1.02 | 0.64 | 0.00 | -0.18 | -0.12 | 2.02 | 2.11 | 1.96 | -0.05 | -0.08 | 0.01 | 1.239 | 0.818 | 153.45 | 13.0 |
| 19.0 | 0.84 | 0.93 | 0.63 | -0.01 | -0.13 | -0.08 | 2.02 | 2.17 | 1.77 | -0.03 | -0.19 | -0.16 | 1.212 | 0.819 | 157.68 | 13.0 |
| 19.5 | 0.67 | 0.75 | 0.65 | -0.04 | 0.08 | 0.03 | 1.85 | 2.09 | 1.63 | 0.07 | -0.21 | -0.04 | 1.154 | 0.803 | 158.74 | 12.6 |
| 20.0 | 0.48 | 0.43 | 0.60 | -0.10 | 0.02 | 0.08 | 1.99 | 2.10 | 1.77 | 0.02 | -0.17 | -0.08 | 1.121 | 0.870 | 176.31 | 14.7 |
| 20.5 | 0.57 | 0.44 | 0.47 | -0.02 | 0.05 | 0.07 | 1.79 | 2.04 | 1.61 | -0.04 | -0.18 | -0.03 | 1.089 | 0.834 | 173.24 | 13.8 |
| 21.0 | 0.46 | 0.29 | 0.42 | -0.03 | 0.12 | 0.04 | 1.80 | 1.89 | 1.67 | -0.05 | -0.14 | -0.06 | 1.052 | 0.847 | 180.30 | 14.6 |
| 21.5 | 0.34 | 0.23 | 0.28 | -0.04 | 0.10 | 0.06 | 1.63 | 1.74 | 1.50 | -0.07 | -0.07 | 0.01 | 0.983 | 0.826 | 180.04 | 14.8 |
| 22.0 | 0.24 | 0.12 | 0.28 | 0.01 | 0.08 | 0.00 | 1.67 | 1.67 | 1.31 | -0.08 | -0.03 | 0.01 | 0.943 | 0.822 | 183.30 | 15.2 |
| 22.5 | 0.05 | 0.05 | 0.19 | 0.01 | 0.09 | 0.02 | 1.62 | 1.59 | 1.39 | -0.09 | -0.04 | 0.02 | 0.903 | 0.848 | 193.47 | 16.8 |
| 23.0 | 0.01 | -0.08 | 0.16 | 0.08 | 0.10 | -0.03 | 1.40 | 1.42 | 1.24 | 0.01 | 0.01 | 0.04 | 0.831 | 0.814 | 189.67 | 17.2 |
| 23.5 | -0.10 | -0.04 | 0.08 | 0.06 | 0.06 | -0.04 | 1.21 | 1.25 | 1.10 | -0.01 | 0.03 | 0.00 | 0.764 | 0.776 | 184.83 | 17.7 |
| 24.0 | 0.02 | -0.03 | 0.14 | 0.03 | 0.05 | -0.03 | 1.09 | 1.12 | 1.01 | -0.02 | 0.02 | -0.05 | 0.748 | 0.719 | 174.84 | 16.3 |
| 24.5 | 0.03 | -0.01 | 0.18 | 0.05 | 0.00 | 0.02 | 0.98 | 1.05 | 0.92 | 0.04 | 0.00 | -0.05 | 0.724 | 0.678 | 168.26 | 15.6 |
| 25.0 | 0.07 | -0.02 | 0.16 | 0.03 | 0.04 | 0.03 | 0.94 | 1.04 | 0.88 | 0.03 | -0.03 | -0.03 | 0.716 | 0.664 | 168.25 | 15.4 |

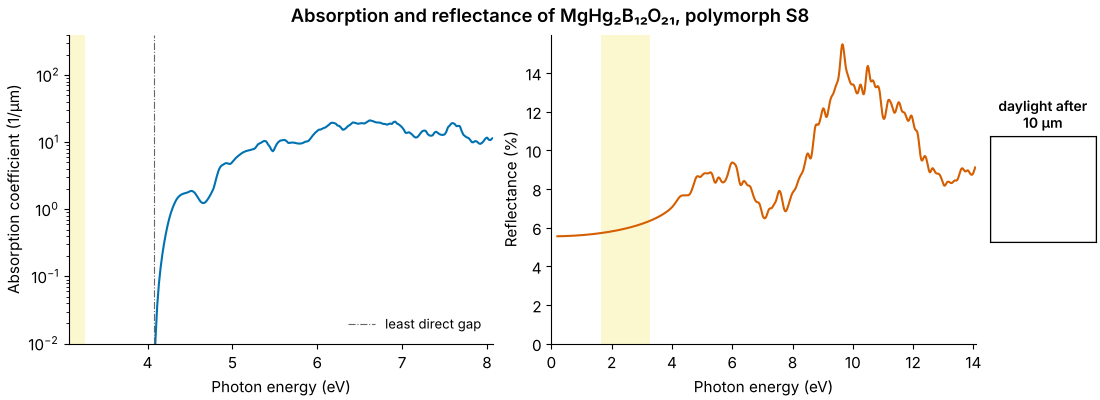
The absorption coefficient of the mean permittivity (left), and the reflectance face on as a mean over polarisations, smoothed by 0.05 eV (middle), moved up by 1.24 eV to HSE06's gap. Yellow marks the visible range. The square is the colour of daylight after 10 µm of the crystal, with no loss to reflection.

Daylight that has passed 10 µm of the crystal has the CIELAB coordinates L* 100, a* 0, b* 0, which is colourless. With no shift it has L* 100, a* -4, b* 7, which is pale yellow-green. Daylight and the eye are the CIE's standards, D65 and the observer of 1931. Excitons, which are left out, absorb below the gap, and so could colour it.

These are the most prominent peaks of the mean ε₂ between bands below 14 eV, after smoothing by 0.1 eV. The shares are those of the transitions within 0.25 eV of each, by the shells on which they start and end.

| Energy (eV) | ε₂ | Largest shares |
| --- | --- | --- |
| 6.56 | 1.01 | O p → Hg s 40% and O p → O p 30% |
| 10.56 | 2.55 | O p → B p 33%, O p → O p 27% and O p → Hg p 9% |

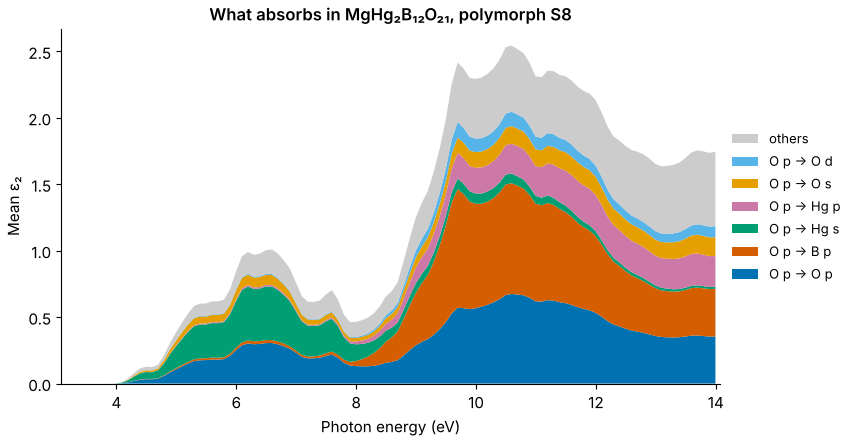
The mean ε₂, moved up by 1.24 eV to HSE06's gap, smoothed by 0.1 eV and split by the shells on which its transitions start and end. The shares are those at the coarser mesh's points, by the states' weights in the atoms' spheres.

#### Energy loss and films

A fast electron loses energy in proportion to −Im(1/ε), which peaks at a plasmon, where ε₁ passes through zero. A peak at which ε₁ stays far from zero comes from transitions between bands, and the main plasmon can lie above the range shown. Local fields, which are left out, move such peaks, and transitions above 30 eV count here only by their static part. The curve is highest near the end of its range, and isn't reliable there, since local fields can damp such a rise strongly and the calculated bands are running out.

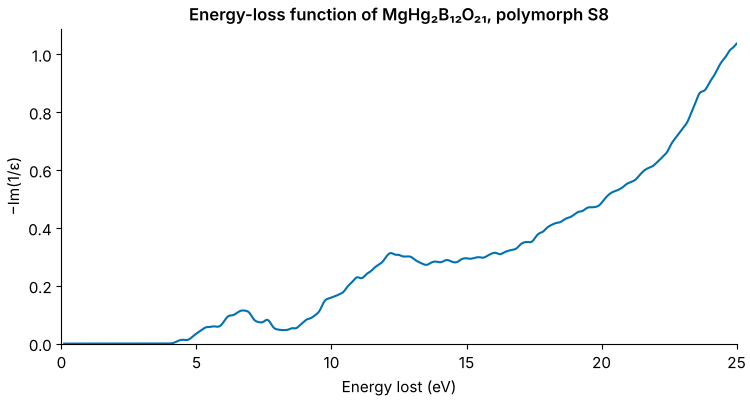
The loss function of the mean permittivity, as fast electrons would see it at small angles, moved up by 1.24 eV to HSE06's gap, smoothed by 0.1 eV.

A free-standing film of thickness d passes the share |(1 − r²) e^(iδ) / (1 − r² e^(2iδ))|² of the light, with r = (√ε − 1)/(√ε + 1) and δ = 2π √ε d/λ. The table gives it in %, for the mean permittivity.

| Wavelength (nm) | 50 nm | 200 nm | 1000 nm |
| --- | --- | --- | --- |
| 193 | 34.3 | 1.7 | 0.0 |
| 248 | 65.4 | 32.3 | 0.5 |
| 355 | 77.2 | 97.2 | 77.1 |
| 405 | 79.3 | 81.4 | 89.6 |
| 486 | 82.8 | 82.0 | 90.2 |
| 589 | 86.6 | 97.0 | 79.7 |
| 656 | 88.6 | 100.0 | 99.9 |
| 1064 | 94.9 | 81.7 | 99.4 |
| 1550 | 97.5 | 81.0 | 98.1 |
| 2500 | 99.0 | 88.4 | 86.3 |

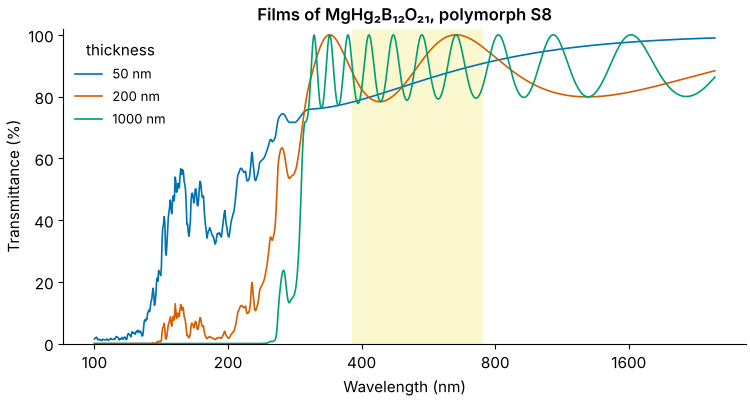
The transmittance of free-standing films of fine grains, with their interference fringes, moved up by 1.24 eV to HSE06's gap. Yellow marks the visible range.

#### Refractive index

Under the gap the principal indices are the roots of the tensor's eigenvalues, and the birefringence is the greatest less the least. The lattice's part, which lowers the index in the infrared, is left out.

| Wavelength (nm) | Least | Middle | Greatest | Mean | Birefringence |
| --- | --- | --- | --- | --- | --- |
| 355 | 1.633 | 1.689 | 1.731 | 1.685 | 0.097 |
| 405 | 1.616 | 1.670 | 1.708 | 1.664 | 0.092 |
| 486 | 1.601 | 1.653 | 1.688 | 1.647 | 0.087 |
| 589 | 1.591 | 1.642 | 1.676 | 1.636 | 0.084 |
| 656 | 1.588 | 1.638 | 1.671 | 1.632 | 0.083 |
| 1064 | 1.579 | 1.628 | 1.659 | 1.622 | 0.081 |
| 1550 | 1.576 | 1.624 | 1.656 | 1.619 | 0.080 |
| 2500 | 1.574 | 1.623 | 1.654 | 1.617 | 0.080 |
| 5000 | 1.574 | 1.622 | 1.653 | 1.616 | 0.080 |

The Abbe number is (n₅₈₉ − 1)/(n₄₈₆ − n₆₅₆) = 0.6365/0.01522 = 42. Infrared phonons and excitons, which are missing, would both lower it.

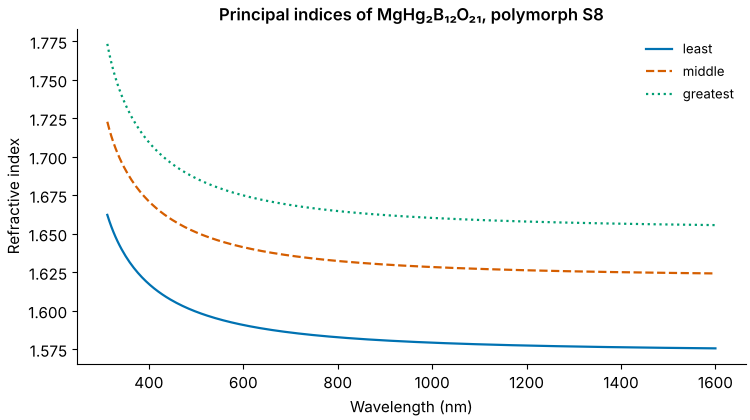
The three principal refractive indices where the crystal doesn't absorb by direct transitions, moved up by 1.24 eV to HSE06's gap. The lattice's part is left out.

Up to 3.05 eV the mean permittivity fits Sellmeier's form n² = 1.9393 + 0.6729 λ²/(λ² − 0.03141), with λ in µm, and misses by 8.4e-05 as a root mean square. From it come the group index, n − λ dn/dλ, and the dispersion of the group velocity, λ³/(2πc²) d²n/dλ². The lattice's part, which turns the dispersion negative in the infrared, is left out.

| Wavelength (nm) | Index | Group index | Dispersion (fs²/mm) |
| --- | --- | --- | --- |
| 486 | 1.648 | 1.720 | 222 |
| 589 | 1.637 | 1.682 | 158 |
| 656 | 1.633 | 1.668 | 134 |
| 1064 | 1.622 | 1.634 | 71 |
| 1550 | 1.619 | 1.625 | 47 |
| 2500 | 1.617 | 1.619 | 28 |

#### Excitons

The gap is indirect, so this is the exciton between the two band edges, and not the one that light makes directly. The band structure's run gave the edges' curvatures along x, y and z, as inverse masses in units of the free electron's: 0.010, 0.278, 0.016 for holes and 1.333, 1.218, 0.787 for electrons. Their means are 0.101 and 1.113, so the reduced mass is μ = 1/(0.101 + 1.113) = 0.824. With the electronic permittivity ε = 2.61, the hydrogen model binds an exciton by 13.606 eV × μ/ε² = 1643 meV, at a radius of 0.529 Å × ε/μ = 1.7 Å. That radius is under 8 Å, the least at which the model is trusted here, so the number only says that the exciton is tightly bound.

#### Error bars

Each value was found again from the coarser mesh's spectrum, and with the gap raised by its own error bar. Its error bar is the root of the sum of the two changes' squares. That covers the sampling of the Brillouin zone alone. The last column has each value with r²SCAN+rVV10's own gap, and so shows how much it hangs on the functional. Neither covers excitons, local fields or the lattice's motion.

|  | Finer mesh | Coarser mesh | Gap raised by its error bar | ± | With no shift |
| --- | --- | --- | --- | --- | --- |
| Mean electronic permittivity after the shift | 2.612 | 2.612 | 2.612 | 0.000 | 2.806 |
| Least principal permittivity | 2.475 | 2.475 | 2.475 | 0.000 | 2.645 |
| Greatest principal permittivity | 2.732 | 2.731 | 2.731 | 0.000 | 2.947 |
| Mean index at 589 nm | 1.6365 | 1.6364 | 1.6364 | 0.0001 | 1.7114 |
| Birefringence at 589 nm without local fields | 0.0844 | 0.0842 | 0.0844 | 0.0001 | 0.1005 |
| Abbe number | 41.8 | 41.9 | 41.8 | 0.1 | 22.0 |
| Energy at which absorption first reaches 1 per µm (eV) | 4.289 | 4.338 | 4.290 | 0.049 | 3.101 |
| Absorption 0.5 eV above the least direct gap (1/µm) | 1.64 | 1.93 | 1.64 | 0.29 | 1.18 |
| Absorption 1 eV above the least direct gap (1/µm) | 6.33 | 6.36 | 6.33 | 0.03 | 4.71 |
| Reflectance at 589 nm (%) | 5.83 | 5.83 | 5.83 | 0.00 | 6.89 |

The error bar of HSE06's gaps is the 0.0009 eV between its two meshes, and covers the mesh alone.

#### Limits

The shift rests on HSE06. Another hybrid can give another gap, which the error bars don't cover.

The exciton's radius is too small for the hydrogen model, so its binding is only a rough size.

Local fields differ between the axes, so they can change the birefringence by far more than its error bar here. A self-consistent response to a field includes them, and this spectrum doesn't.



Further known sources of error: the limited number of empty bands.

## Carrier masses of MgHg2B12O21 (S8)

The bands are VASP's, in r²SCAN, with a Hubbard U where the polymorph has one.

The values are those of state S8, which stands for the polymorph.

### The bands

The cell, in Å, is the one relaxed in r²SCAN+rVV10, with 36 atoms. Tensors below are in its Cartesian frame, directions in square brackets are the nearest short multiples of its vectors, within 8°, and k-points are fractions of its reciprocal vectors.

```
    5.6605     0.0127     0.0091
    1.2382     8.0767     0.0443
    1.2023     2.7603     8.4679
```

The density was found in r²SCAN without spin–orbit coupling, in VASP, with plane waves to 500 eV on a 5×4×3 mesh. rVV10, which serves the forces, is left out.

VASP printed these iterations, with the energy, its change and the residuals:

```
       N       E                     dE             d eps       ncg     rms          rms(c)
DAV:   1    -0.400692018314E+03   -0.40069E+03   -0.62350E+00  9900   0.162E+01    0.230E+00
DAV:   2    -0.400651451165E+03    0.40567E-01   -0.29831E-01 12380   0.373E+00    0.150E+00
DAV:   3    -0.400651370559E+03    0.80606E-04   -0.85083E-02 12444   0.154E+00    0.619E-01
DAV:   4    -0.400651419747E+03   -0.49188E-04   -0.10156E-02 12692   0.679E-01    0.322E-01
DAV:   5    -0.400651431286E+03   -0.11539E-04   -0.15433E-03  9612   0.203E-01    0.547E-02
DAV:   6    -0.400651415496E+03    0.15789E-04   -0.23455E-04  9140   0.111E-01    0.373E-02
DAV:   7    -0.400651455628E+03   -0.40132E-04   -0.85464E-05  5860   0.543E-02    0.197E-02
DAV:   8    -0.400651460205E+03   -0.45767E-05   -0.23373E-05  5580   0.312E-02
   1 F= -.40065146E+03 E0= -.40065146E+03  d E =-.207349E-32
```

Transport needs the bands' slopes within a few kT of each edge, which a uniform mesh smooths over where a valley is narrow. So the levels were found on an 8×6×6 mesh, and its spacing was then halved, up to three times, wherever a band bends sharply near an edge. That gave 180 distinct k-points, 148 of them on the uniform mesh. 10 valence and 1 conduction bands come within 1.2 eV of the edges, and BoltzTraP2 fitted each by a Fourier series that reaches 94 Å in real space. The density, the levels and the fit took 1800 s on 16 CPUs (AMD EPYC).

These are the levels in eV that VASP returned at the 160 k-points that come nearest to either edge, with the nearest first. V1 is the highest valence level and C1 the lowest conduction level.

| k | V3 | V2 | V1 | C1 |
| --- | --- | --- | --- | --- |
| (0, 0, 0) | 0.7430 | 0.8135 | 1.3043 | 4.1641 |
| (0.125, 0, −0.333) | 0.7493 | 0.7975 | 1.3142 | 4.3674 |
| (0.125, 0, 0.5) | 0.7399 | 0.8076 | 1.3116 | 4.4148 |
| (0, 0, 0.5) | 0.7430 | 0.8240 | 1.3112 | 4.3399 |
| (0, 0, 0.333) | 0.7468 | 0.8202 | 1.3095 | 4.2928 |
| (0.25, 0, −0.333) | 0.7385 | 0.7926 | 1.3088 | 4.5726 |
| (0.062, 0, −0.167) | 0.7464 | 0.8093 | 1.3081 | 4.2258 |
| (0.25, 0, 0.5) | 0.7350 | 0.7861 | 1.3079 | 4.6156 |
| (0, 0, 0.25) | 0.7488 | 0.8169 | 1.3078 | 4.2481 |
| (0.125, 0, −0.167) | 0.7390 | 0.8116 | 1.3063 | 4.2892 |
| (0, 0, 0.167) | 0.7481 | 0.8145 | 1.3061 | 4.2053 |
| (0, 0.083, 0.25) | 0.7453 | 0.8068 | 1.3049 | 4.2555 |
| (0, 0, 0.083) | 0.7449 | 0.8136 | 1.3048 | 4.1750 |
| (0.062, 0, −0.083) | 0.7418 | 0.8135 | 1.3048 | 4.1974 |
| (0.25, 0.167, −0.333) | 0.7278 | 0.7884 | 1.3041 | 4.6117 |
| (0.062, 0.083, −0.167) | 0.7479 | 0.8063 | 1.3041 | 4.2469 |
| (0.125, 0.167, −0.333) | 0.7327 | 0.8024 | 1.3037 | 4.4230 |
| (0.25, 0.167, 0.5) | 0.7206 | 0.7939 | 1.3032 | 4.6441 |
| (0, 0.083, 0.167) | 0.7461 | 0.8042 | 1.3029 | 4.2155 |
| (0.125, 0.167, 0.5) | 0.7166 | 0.8107 | 1.3027 | 4.4547 |
| (0.062, 0, 0.25) | 0.7395 | 0.8262 | 1.3026 | 4.2722 |
| (0.062, 0, 0) | 0.7408 | 0.8174 | 1.3021 | 4.1880 |
| (0.062, 0.083, 0.25) | 0.7344 | 0.8150 | 1.3012 | 4.2760 |
| (0.062, 0.083, −0.083) | 0.7432 | 0.8053 | 1.3012 | 4.2158 |
| (0, 0.083, 0.083) | 0.7442 | 0.8057 | 1.3011 | 4.1894 |
| (0.125, 0, 0.333) | 0.7286 | 0.8242 | 1.3009 | 4.3772 |
| (0.062, 0, 0.167) | 0.7414 | 0.8239 | 1.3008 | 4.2302 |
| (0.062, 0, 0.083) | 0.7417 | 0.8208 | 1.3006 | 4.1998 |
| (0, 0.083, −0.167) | 0.7488 | 0.8184 | 1.3004 | 4.2308 |
| (0, 0.083, 0) | 0.7438 | 0.8097 | 1.2999 | 4.1832 |
| (0, 0.083, −0.083) | 0.7465 | 0.8143 | 1.2996 | 4.1982 |
| (0.062, 0.083, 0.167) | 0.7389 | 0.8098 | 1.2991 | 4.2363 |
| (0.062, 0.083, 0) | 0.7414 | 0.8047 | 1.2990 | 4.2025 |
| (0.375, 0, 0.5) | 0.7394 | 0.7796 | 1.2987 | 4.8644 |
| (0.062, 0.083, 0.083) | 0.7412 | 0.8058 | 1.2982 | 4.2098 |
| (0.125, −0.167, −0.333) | 0.7410 | 0.7956 | 1.2981 | 4.4152 |
| (0.062, −0.083, 0) | 0.7417 | 0.8219 | 1.2964 | 4.2107 |
| (0.25, −0.167, −0.333) | 0.7308 | 0.8109 | 1.2962 | 4.6134 |
| (0, 0.167, 0.5) | 0.7261 | 0.8182 | 1.2956 | 4.3914 |
| (0.125, 0, 0) | 0.7361 | 0.8239 | 1.2955 | 4.2569 |
| (0, 0.167, 0.333) | 0.7329 | 0.8005 | 1.2954 | 4.3357 |
| (0.375, 0.167, 0.5) | 0.7495 | 0.7877 | 1.2953 | 4.8846 |
| (0.125, 0.167, −0.167) | 0.7349 | 0.7949 | 1.2946 | 4.3500 |
| (0.062, −0.083, 0.083) | 0.7430 | 0.8273 | 1.2942 | 4.2264 |
| (0.375, 0, −0.333) | 0.7391 | 0.7812 | 1.2941 | 4.8277 |
| (0.5, 0, 0.5) | 0.7463 | 0.7748 | 1.2936 | 4.9974 |
| (0.25, −0.167, 0.5) | 0.7474 | 0.7864 | 1.2933 | 4.6634 |
| (0.125, 0, 0.167) | 0.7317 | 0.8292 | 1.2929 | 4.2983 |
| (0.125, −0.167, 0.5) | 0.7374 | 0.7992 | 1.2929 | 4.4703 |
| (0.125, 0.167, 0.333) | 0.7111 | 0.8103 | 1.2926 | 4.4076 |
| (0.25, 0, −0.167) | 0.7302 | 0.8121 | 1.2920 | 4.5143 |
| (0.375, 0.167, −0.333) | 0.7436 | 0.7827 | 1.2918 | 4.8557 |
| (0, 0.167, 0.167) | 0.7455 | 0.7868 | 1.2914 | 4.2593 |
| (0, 0.167, −0.333) | 0.7341 | 0.8254 | 1.2914 | 4.3642 |
| (0.375, −0.167, 0.5) | 0.7532 | 0.7927 | 1.2909 | 4.8965 |
| (0.25, 0, 0.333) | 0.7154 | 0.8050 | 1.2908 | 4.5940 |
| (0.125, −0.167, −0.167) | 0.7359 | 0.8152 | 1.2899 | 4.3486 |
| (0.5, 0.167, 0.5) | 0.7701 | 0.7844 | 1.2896 | 5.0163 |
| (0, 0.167, 0.083) | 0.7449 | 0.7916 | 1.2890 | 4.2384 |
| (0.062, 0.167, 0) | 0.7418 | 0.7879 | 1.2877 | 4.2512 |
| (0.062, 0.167, 0.083) | 0.7430 | 0.7837 | 1.2874 | 4.2546 |
| (0, 0.167, 0) | 0.7441 | 0.8014 | 1.2873 | 4.2364 |
| (0, 0.167, −0.167) | 0.7441 | 0.8188 | 1.2872 | 4.2862 |
| (0, 0.167, −0.083) | 0.7449 | 0.8110 | 1.2867 | 4.2537 |
| (0.25, 0.167, −0.167) | 0.7286 | 0.7924 | 1.2866 | 4.5540 |
| (0.375, −0.167, −0.333) | 0.7357 | 0.8101 | 1.2866 | 4.8536 |
| (0.25, 0.333, −0.333) | 0.7205 | 0.8019 | 1.2855 | 4.6999 |
| (0.25, 0.167, 0.333) | 0.7086 | 0.8038 | 1.2853 | 4.6126 |
| (0.125, 0.167, 0) | 0.7367 | 0.7876 | 1.2845 | 4.3090 |
| (0.375, 0.333, 0.5) | 0.7745 | 0.8067 | 1.2841 | 4.9444 |
| (0.125, 0.167, 0.167) | 0.7269 | 0.7967 | 1.2836 | 4.3355 |
| (0.062, −0.167, 0) | 0.7415 | 0.8193 | 1.2833 | 4.2655 |
| (0.5, 0.333, 0.5) | 0.7841 | 0.8236 | 1.2828 | 5.0598 |
| (0.25, 0.333, 0.5) | 0.7322 | 0.7973 | 1.2825 | 4.7294 |
| (0.375, 0.333, −0.333) | 0.7488 | 0.8143 | 1.2822 | 4.9165 |
| (0.5, 0, 0.333) | 0.7432 | 0.7620 | 1.2822 | 4.9761 |
| (0.375, 0, 0.333) | 0.7194 | 0.7827 | 1.2818 | 4.8539 |
| (0.062, −0.167, 0.083) | 0.7413 | 0.8268 | 1.2805 | 4.2837 |
| (0.375, −0.333, 0.5) | 0.7608 | 0.8240 | 1.2804 | 4.9553 |
| (0.5, 0.5, 0.5) | 0.7863 | 0.8423 | 1.2800 | 5.0856 |
| (0.125, −0.167, 0.333) | 0.7284 | 0.8215 | 1.2797 | 4.4530 |
| (0.25, −0.167, −0.167) | 0.7214 | 0.8305 | 1.2791 | 4.5639 |
| (0.5, 0.167, −0.333) | 0.7581 | 0.7723 | 1.2790 | 5.0037 |
| (0.25, −0.333, −0.333) | 0.7134 | 0.8202 | 1.2783 | 4.6999 |
| (0.375, −0.333, −0.333) | 0.7403 | 0.8358 | 1.2779 | 4.9121 |
| (0.375, 0.5, 0.5) | 0.7704 | 0.8305 | 1.2770 | 4.9844 |
| (0.125, −0.167, 0) | 0.7361 | 0.8326 | 1.2765 | 4.3346 |
| (0.5, 0.167, 0.333) | 0.7586 | 0.7880 | 1.2765 | 4.9878 |
| (0.375, 0.167, 0.333) | 0.7365 | 0.7925 | 1.2764 | 4.8648 |
| (0.375, 0.5, −0.333) | 0.7462 | 0.8392 | 1.2759 | 4.9480 |
| (0.25, 0, 0) | 0.7212 | 0.8205 | 1.2745 | 4.4968 |
| (0.25, 0, 0.167) | 0.7124 | 0.8182 | 1.2743 | 4.5340 |
| (0.25, −0.167, 0.333) | 0.7358 | 0.7962 | 1.2741 | 4.6588 |
| (0.125, 0.333, −0.333) | 0.7021 | 0.8038 | 1.2737 | 4.5354 |
| (0.375, −0.167, 0.333) | 0.7464 | 0.7806 | 1.2733 | 4.8985 |
| (0.25, −0.333, 0.5) | 0.7322 | 0.8041 | 1.2730 | 4.7478 |
| (0.375, 0, −0.167) | 0.7200 | 0.7859 | 1.2720 | 4.7864 |
| (0.25, 0.5, −0.333) | 0.7129 | 0.8183 | 1.2719 | 4.7487 |
| (0.125, −0.167, 0.167) | 0.7327 | 0.8354 | 1.2714 | 4.3843 |
| (0.125, 0.333, 0.5) | 0.6985 | 0.7992 | 1.2712 | 4.5595 |
| (0.5, 0.333, −0.333) | 0.7657 | 0.8202 | 1.2710 | 5.0489 |
| (0, 0.25, 0.083) | 0.7409 | 0.7804 | 1.2710 | 4.3109 |
| (0.062, 0.25, 0) | 0.7355 | 0.7782 | 1.2704 | 4.3231 |
| (0.062, 0.25, 0.083) | 0.7435 | 0.7620 | 1.2700 | 4.3242 |
| (0.375, 0.167, −0.167) | 0.7260 | 0.7816 | 1.2693 | 4.8130 |
| (0, 0.25, 0) | 0.7381 | 0.7958 | 1.2692 | 4.3116 |
| (0.5, 0.333, 0.333) | 0.7687 | 0.8283 | 1.2689 | 5.0310 |
| (0.25, 0.167, 0) | 0.7261 | 0.7939 | 1.2687 | 4.5281 |
| (0.25, 0.167, 0.167) | 0.7126 | 0.8014 | 1.2682 | 4.5550 |
| (0.125, −0.333, −0.333) | 0.7159 | 0.7903 | 1.2680 | 4.5263 |
| (0.25, 0.333, −0.167) | 0.7168 | 0.8017 | 1.2670 | 4.6508 |
| (0.5, 0.5, 0.333) | 0.7694 | 0.8433 | 1.2667 | 5.0654 |
| (0.25, 0.5, 0.5) | 0.7343 | 0.8057 | 1.2664 | 4.7870 |
| (0.125, 0.333, −0.167) | 0.7119 | 0.7967 | 1.2637 | 4.4792 |
| (0.375, −0.167, −0.167) | 0.7146 | 0.8154 | 1.2634 | 4.8178 |
| (0.375, 0.333, 0.333) | 0.7739 | 0.8008 | 1.2622 | 4.9260 |
| (0.125, −0.333, 0.5) | 0.7184 | 0.7873 | 1.2618 | 4.5745 |
| (0.25, 0.333, 0.333) | 0.7369 | 0.7904 | 1.2613 | 4.7035 |
| (0.25, −0.333, −0.167) | 0.7075 | 0.8311 | 1.2607 | 4.6605 |
| (0.375, 0, 0.167) | 0.7013 | 0.7841 | 1.2603 | 4.8101 |
| (0.375, −0.333, 0.333) | 0.7595 | 0.8121 | 1.2597 | 4.9616 |
| (0, 0.333, 0.5) | 0.7040 | 0.7958 | 1.2594 | 4.5034 |
| (0.125, −0.333, −0.167) | 0.7178 | 0.8059 | 1.2593 | 4.4774 |
| (0.25, −0.167, 0) | 0.7194 | 0.8350 | 1.2593 | 4.5611 |
| (0.125, 0.333, 0.333) | 0.7072 | 0.7830 | 1.2590 | 4.5223 |
| (0.5, 0, 0.167) | 0.7200 | 0.7499 | 1.2590 | 4.9388 |
| (0, 0.333, 0.333) | 0.7173 | 0.7722 | 1.2585 | 4.4583 |
| (0.375, 0.333, −0.167) | 0.7249 | 0.8142 | 1.2582 | 4.8767 |
| (0.25, −0.167, 0.167) | 0.7219 | 0.8211 | 1.2573 | 4.6061 |
| (0, 0.333, −0.333) | 0.7078 | 0.8117 | 1.2553 | 4.4879 |
| (0.5, 0.167, −0.167) | 0.7230 | 0.7702 | 1.2553 | 4.9667 |
| (0.375, 0, 0) | 0.7021 | 0.7859 | 1.2549 | 4.7789 |
| (0.375, 0.167, 0.167) | 0.7185 | 0.7871 | 1.2543 | 4.8214 |
| (0.375, 0.5, 0.333) | 0.7712 | 0.8213 | 1.2540 | 4.9794 |
| (0, 0.333, 0.167) | 0.7312 | 0.7672 | 1.2539 | 4.4029 |
| (0.25, 0.5, −0.167) | 0.7056 | 0.8223 | 1.2537 | 4.7089 |
| (0.375, −0.333, −0.167) | 0.7183 | 0.8386 | 1.2537 | 4.8805 |
| (0.125, 0.5, −0.333) | 0.6974 | 0.7963 | 1.2536 | 4.5927 |
| (0.5, 0.167, 0.167) | 0.7316 | 0.7817 | 1.2524 | 4.9529 |
| (0.125, 0.333, 0) | 0.7174 | 0.7735 | 1.2513 | 4.4471 |
| (0.375, −0.167, 0.167) | 0.7179 | 0.7913 | 1.2512 | 4.8585 |
| (0.375, 0.5, −0.167) | 0.7221 | 0.8404 | 1.2509 | 4.9135 |
| (0.25, −0.333, 0.333) | 0.7418 | 0.7954 | 1.2508 | 4.7516 |
| (0, 0.333, −0.167) | 0.7208 | 0.8131 | 1.2506 | 4.4312 |
| (0.375, 0.167, 0) | 0.7134 | 0.7812 | 1.2506 | 4.7979 |
| (0, 0.333, 0) | 0.7275 | 0.7961 | 1.2498 | 4.3908 |
| (0.125, 0.333, 0.167) | 0.7350 | 0.7538 | 1.2491 | 4.4667 |
| (0.125, 0.5, 0.5) | 0.7134 | 0.7816 | 1.2483 | 4.6256 |
| (0.5, 0, 0) | 0.7010 | 0.7486 | 1.2475 | 4.9222 |
| (0.125, −0.333, 0.333) | 0.7130 | 0.8015 | 1.2471 | 4.5692 |
| (0.25, 0.333, 0) | 0.7285 | 0.7890 | 1.2459 | 4.6303 |
| (0.375, −0.167, 0) | 0.7053 | 0.8074 | 1.2456 | 4.8205 |
| (0.5, 0.333, −0.167) | 0.7307 | 0.8187 | 1.2454 | 5.0136 |
| (0.125, 0.5, −0.167) | 0.6953 | 0.8040 | 1.2443 | 4.5490 |
| (0.125, −0.333, 0) | 0.7175 | 0.8199 | 1.2442 | 4.4742 |
| (0.25, 0.333, 0.167) | 0.7390 | 0.7804 | 1.2434 | 4.6542 |
| (0.5, 0.333, 0.167) | 0.7371 | 0.8258 | 1.2432 | 4.9982 |
| (0.25, 0.5, 0.333) | 0.7547 | 0.7860 | 1.2431 | 4.7795 |
| (0.5, 0.167, 0) | 0.7102 | 0.7737 | 1.2419 | 4.9437 |
| (0.5, 0.5, 0.167) | 0.7353 | 0.8423 | 1.2398 | 5.0316 |

BoltzTraP2 returned 1.3151 eV for the valence band's top and 4.1641 eV for the conduction band's bottom. Their difference is a gap of 2.849 eV, against 2.825 eV in the run that relaxed the cell, which had rVV10 and other settings. A semilocal gap is too narrow, and a hybrid functional widens it by mixing in exact exchange. In separate runs in our DFT code, the dielectric-dependent hybrid of r²SCAN made this state's gap 2.935 eV wider than r²SCAN did, so for transport the two sides were moved that much further apart. That matters only for carriers that heat excites across it, and leaves the masses as they are.

A series can swing between its points, so 40 further k-points beside the edges were calculated and kept out of the fit:

| k | V1 calculated | V1 fitted | C1 calculated | C1 fitted |
| --- | --- | --- | --- | --- |
| (0.004, −0.012, −0.007) | 1.3042 | 1.3042 | 4.1646 | 4.1646 |
| (−0.02, −0.009, 0.019) | 1.3042 | 1.3043 | 4.1671 | 4.1671 |
| (−0.012, 0.032, −0.047) | 1.3031 | 1.3032 | 4.1728 | 4.1728 |
| (−0.051, 0.059, 0.038) | 1.3010 | 1.3010 | 4.1923 | 4.1923 |
| (0.004, −0.012, 0.159) | 1.3054 | 1.3055 | 4.2038 | 4.2038 |
| (−0.02, −0.009, 0.185) | 1.3074 | 1.3074 | 4.2167 | 4.2167 |
| (−0.012, 0.032, 0.12) | 1.3054 | 1.3054 | 4.1873 | 4.1873 |
| (−0.051, 0.059, 0.205) | 1.3072 | 1.3072 | 4.2412 | 4.2412 |
| (0.004, −0.012, 0.326) | 1.3089 | 1.3088 | 4.2910 | 4.2910 |
| (−0.02, −0.009, 0.352) | 1.3107 | 1.3108 | 4.3041 | 4.3041 |
| (−0.012, 0.032, 0.286) | 1.3091 | 1.3092 | 4.2673 | 4.2673 |
| (−0.051, 0.059, 0.371) | 1.3103 | 1.3103 | 4.3261 | 4.3260 |
| (0.004, −0.012, 0.493) | 1.3111 | 1.3111 | 4.3402 | 4.3402 |
| (−0.02, −0.009, −0.481) | 1.3110 | 1.3111 | 4.3411 | 4.3411 |
| (−0.012, 0.032, 0.453) | 1.3107 | 1.3108 | 4.3373 | 4.3373 |
| (−0.051, 0.059, −0.462) | 1.3072 | 1.3073 | 4.3605 | 4.3603 |
| (0.004, 0.155, −0.007) | 1.2895 | 1.2895 | 4.2276 | 4.2275 |
| (−0.02, 0.158, 0.019) | 1.2885 | 1.2885 | 4.2327 | 4.2327 |
| (−0.012, 0.199, −0.047) | 1.2794 | 1.2795 | 4.2738 | 4.2738 |
| (−0.051, 0.226, 0.038) | 1.2736 | 1.2735 | 4.3059 | 4.3059 |
| (0.004, 0.155, 0.159) | 1.2932 | 1.2932 | 4.2486 | 4.2486 |
| (−0.02, 0.158, 0.185) | 1.2939 | 1.2939 | 4.2637 | 4.2638 |
| (−0.012, 0.199, 0.12) | 1.2838 | 1.2837 | 4.2722 | 4.2722 |
| (−0.051, 0.226, 0.205) | 1.2818 | 1.2817 | 4.3351 | 4.3351 |
| (0.129, −0.012, −0.007) | 1.2949 | 1.2949 | 4.2634 | 4.2634 |
| (0.105, −0.009, 0.019) | 1.2969 | 1.2969 | 4.2328 | 4.2328 |
| (0.113, 0.032, −0.047) | 1.2996 | 1.2996 | 4.2430 | 4.2431 |
| (0.074, 0.059, 0.038) | 1.2993 | 1.2993 | 4.2046 | 4.2046 |
| (0.129, −0.012, 0.493) | 1.3107 | 1.3107 | 4.4203 | 4.4203 |
| (0.105, −0.009, −0.481) | 1.3120 | 1.3121 | 4.3928 | 4.3927 |
| (0.113, 0.032, 0.453) | 1.3098 | 1.3099 | 4.3980 | 4.3980 |
| (0.074, 0.059, −0.462) | 1.3117 | 1.3118 | 4.3691 | 4.3690 |
| (0.129, −0.012, −0.341) | 1.3140 | 1.3140 | 4.3751 | 4.3751 |
| (0.105, −0.009, −0.315) | 1.3135 | 1.3135 | 4.3364 | 4.3364 |
| (0.113, 0.032, −0.38) | 1.3147 | 1.3146 | 4.3767 | 4.3766 |
| (0.074, 0.059, −0.295) | 1.3109 | 1.3108 | 4.3102 | 4.3102 |
| (0.254, −0.012, −0.341) | 1.3085 | 1.3085 | 4.5828 | 4.5828 |
| (0.23, −0.009, −0.315) | 1.3091 | 1.3091 | 4.5271 | 4.5272 |
| (0.238, 0.032, −0.38) | 1.3121 | 1.3122 | 4.5670 | 4.5670 |
| (0.199, 0.059, −0.295) | 1.3108 | 1.3107 | 4.4670 | 4.4672 |

Over all the bands, weighted by how near each level is to its edge, the root mean square miss is 0.1 meV. The series overshoots the calculated edges by 1 meV at most.

### Valleys and band edges

A valley is a minimum of a band's distance from the gap. Minima with a barrier of under 15 meV between them count as one valley, which is placed at a point of symmetry if it holds one, and its depth is that of its lowest point. These lie within 0.3 eV of their edge. Copies are those that symmetry makes, less any that are joined in that way, and more copies or bands hold more carriers at the same energy.

| Carriers | k | Depth (eV) | Copies | Bands |
| --- | --- | --- | --- | --- |
| holes | (0, 0, 0.5) | 0.000 | 1 | 1 |
| electrons | (0, 0, 0) | 0.000 | 1 | 1 |

The highest valence band is 0.09 eV wide among the calculated points, and the lowest conduction band 0.92 eV.

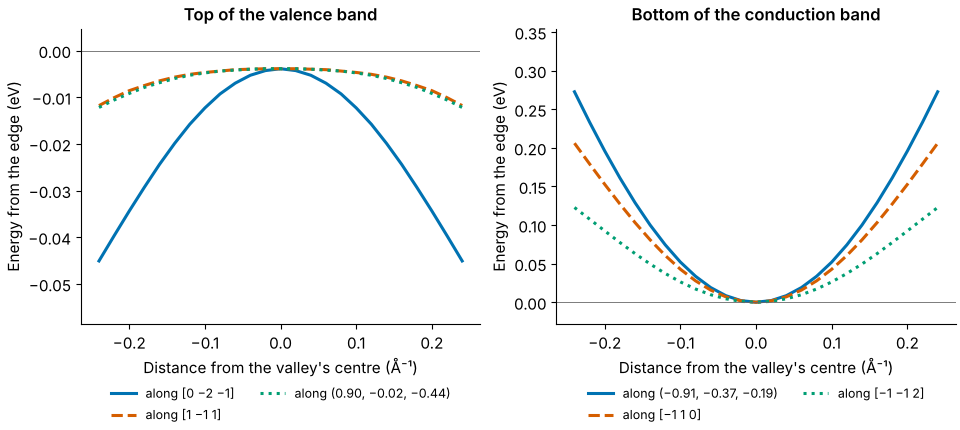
The interpolated bands of MgHg2B12O21 (S8) near each edge, in r²SCAN, along the three principal axes of that side's conductivity. Thick lines are the band at the edge, and thin ones any of the next three that come into view. The two panels have their own scales.

The band at the holes' edge, in eV from that edge, through k = (0, 0, 0.5):

| Distance (Å⁻¹) | Along [0 −2 −1] | Along [1 −1 1] | Along (0.90, −0.02, −0.44) |
| --- | --- | --- | --- |
| −0.24 | −0.0451 | −0.0118 | −0.0122 |
| −0.22 | −0.0397 | −0.0101 | −0.0106 |
| −0.20 | −0.0344 | −0.0086 | −0.0092 |
| −0.18 | −0.0293 | −0.0075 | −0.0079 |
| −0.16 | −0.0244 | −0.0065 | −0.0069 |
| −0.14 | −0.0199 | −0.0057 | −0.0060 |
| −0.12 | −0.0158 | −0.0051 | −0.0053 |
| −0.10 | −0.0123 | −0.0047 | −0.0048 |
| −0.08 | −0.0093 | −0.0044 | −0.0044 |
| −0.06 | −0.0070 | −0.0041 | −0.0042 |
| −0.04 | −0.0053 | −0.0040 | −0.0040 |
| −0.02 | −0.0043 | −0.0039 | −0.0039 |
| 0.00 | −0.0039 | −0.0039 | −0.0039 |
| 0.02 | −0.0043 | −0.0039 | −0.0039 |
| 0.04 | −0.0053 | −0.0040 | −0.0040 |
| 0.06 | −0.0070 | −0.0041 | −0.0042 |
| 0.08 | −0.0093 | −0.0044 | −0.0044 |
| 0.10 | −0.0123 | −0.0047 | −0.0048 |
| 0.12 | −0.0158 | −0.0051 | −0.0053 |
| 0.14 | −0.0199 | −0.0057 | −0.0060 |
| 0.16 | −0.0244 | −0.0065 | −0.0069 |
| 0.18 | −0.0293 | −0.0075 | −0.0079 |
| 0.20 | −0.0344 | −0.0086 | −0.0092 |
| 0.22 | −0.0397 | −0.0101 | −0.0106 |
| 0.24 | −0.0451 | −0.0118 | −0.0122 |

Its rise is its mean move away from the gap at ±0.04 Å⁻¹, and a parabola has m/mₑ = 3.81 eV Å² × k² over that rise. These masses are the fitted series' at this one point, and the next section's average over all the warm carriers.

| Along | Rise (meV) | Mass (mₑ) |
| --- | --- | --- |
| [0 −2 −1] | 1.40 | 4.4 |
| [1 −1 1] | 0.10 | flat |
| (0.90, −0.02, −0.44) | 0.10 | flat |

The band at the electrons' edge, in eV from that edge, through k = (0, 0, 0):

| Distance (Å⁻¹) | Along (−0.91, −0.37, −0.19) | Along [−1 1 0] | Along [−1 −1 2] |
| --- | --- | --- | --- |
| −0.24 | 0.2726 | 0.2060 | 0.1227 |
| −0.22 | 0.2332 | 0.1791 | 0.1076 |
| −0.20 | 0.1959 | 0.1527 | 0.0924 |
| −0.18 | 0.1611 | 0.1273 | 0.0774 |
| −0.16 | 0.1290 | 0.1032 | 0.0630 |
| −0.14 | 0.1000 | 0.0808 | 0.0495 |
| −0.12 | 0.0743 | 0.0605 | 0.0372 |
| −0.10 | 0.0520 | 0.0427 | 0.0263 |
| −0.08 | 0.0336 | 0.0277 | 0.0171 |
| −0.06 | 0.0190 | 0.0157 | 0.0097 |
| −0.04 | 0.0085 | 0.0070 | 0.0044 |
| −0.02 | 0.0021 | 0.0018 | 0.0011 |
| 0.00 | 0.0000 | 0.0000 | 0.0000 |
| 0.02 | 0.0021 | 0.0018 | 0.0011 |
| 0.04 | 0.0085 | 0.0070 | 0.0044 |
| 0.06 | 0.0190 | 0.0157 | 0.0097 |
| 0.08 | 0.0336 | 0.0277 | 0.0171 |
| 0.10 | 0.0520 | 0.0427 | 0.0263 |
| 0.12 | 0.0743 | 0.0605 | 0.0372 |
| 0.14 | 0.1000 | 0.0808 | 0.0495 |
| 0.16 | 0.1290 | 0.1032 | 0.0630 |
| 0.18 | 0.1611 | 0.1273 | 0.0774 |
| 0.20 | 0.1959 | 0.1527 | 0.0924 |
| 0.22 | 0.2332 | 0.1791 | 0.1076 |
| 0.24 | 0.2726 | 0.2060 | 0.1227 |

Its rises and masses are found in the same way.

| Along | Rise (meV) | Mass (mₑ) |
| --- | --- | --- |
| (−0.91, −0.37, −0.19) | 8.50 | 0.72 |
| [−1 1 0] | 7.00 | 0.87 |
| [−1 −1 2] | 4.40 | 1.4 |

### Effective masses

The mass that counts for conduction averages over every valley and band that the carriers occupy. With one time τ between collisions, σ = ne²τ/m, so the calculated σ/τ and n give the tensor 1/m without any knowledge of τ.

For holes at 300 K, BoltzTraP2 returned these densities and conductivities, with σ/τ in 10¹⁶ S/(m s):

| Fermi level into the band (eV) | Holes per cm³ | xx | xy | xz | yy | yz | zz |
| --- | --- | --- | --- | --- | --- | --- | --- |
| −0.300 | 1.13×10¹⁶ | 0.0009 | 0.0004 | 0.0006 | 0.0031 | 0.0006 | 0.0018 |
| −0.280 | 2.44×10¹⁶ | 0.0019 | 0.0008 | 0.0013 | 0.0067 | 0.0013 | 0.0038 |
| −0.260 | 5.30×10¹⁶ | 0.0040 | 0.0017 | 0.0029 | 0.0146 | 0.0029 | 0.0083 |
| −0.240 | 1.15×10¹⁷ | 0.0087 | 0.0036 | 0.0062 | 0.0317 | 0.0062 | 0.0181 |
| −0.220 | 2.49×10¹⁷ | 0.0189 | 0.0079 | 0.0135 | 0.0686 | 0.0135 | 0.0391 |
| −0.200 | 5.40×10¹⁷ | 0.0410 | 0.0170 | 0.0292 | 0.1488 | 0.0292 | 0.0848 |
| −0.180 | 1.17×10¹⁸ | 0.0889 | 0.0369 | 0.0633 | 0.3223 | 0.0634 | 0.1838 |
| −0.160 | 2.53×10¹⁸ | 0.1926 | 0.0800 | 0.1371 | 0.6982 | 0.1373 | 0.3981 |
| −0.140 | 5.49×10¹⁸ | 0.4169 | 0.1731 | 0.2969 | 1.5111 | 0.2971 | 0.8618 |
| −0.120 | 1.19×10¹⁹ | 0.9007 | 0.3743 | 0.6419 | 3.2642 | 0.6420 | 1.8626 |
| −0.100 | 2.56×10¹⁹ | 1.9387 | 0.8068 | 1.3836 | 7.0235 | 1.3824 | 4.0122 |
| −0.080 | 5.50×10¹⁹ | 4.1393 | 1.7279 | 2.9631 | 14.9847 | 2.9540 | 8.5806 |

Between those rows, the 1.0×10¹⁷ holes per cm³ of a net doping of 10¹⁷ have this σ/τ, in the same unit:

```
    0.007604     0.003156     0.005413
    0.003156     0.027568     0.005419
    0.005413     0.005419     0.015716
```

Dividing by ne²/mₑ = 0.2818, also in that unit, gives 1/m in 1/mₑ:

```
    0.02699     0.01120     0.01921
    0.01120     0.09783     0.01923
    0.01921     0.01923     0.05577
```

Its principal masses are 9.2 along [0 2 1], 18 along [1 −1 1] and over 30 along (0.90, −0.02, −0.44). The conductivity mass of grains side by side is their harmonic mean, 16.6 mₑ. The Fermi level lies 0.244 eV from the edge, inside the gap, where one parabolic band of free electrons would hold 2.03×10¹⁵ per cm³. The density-of-states mass is therefore (1.00×10¹⁷/2.03×10¹⁵)^(2/3) = 13.4 mₑ.

With four different tenths of the k-points left out of the fit, though never the two at the edges, the conductivity mass is 16.62, 16.62, 16.62 and 16.62. Its largest change, 0.011 mₑ, is taken as the error from the sampling.

For electrons at 300 K, BoltzTraP2 returned these densities and conductivities, with σ/τ in 10¹⁶ S/(m s):

| Fermi level into the band (eV) | Electrons per cm³ | xx | xy | xz | yy | yz | zz |
| --- | --- | --- | --- | --- | --- | --- | --- |
| −0.200 | 1.11×10¹⁶ | 0.0390 | 0.0023 | 0.0034 | 0.0334 | 0.0027 | 0.0195 |
| −0.180 | 2.41×10¹⁶ | 0.0844 | 0.0051 | 0.0073 | 0.0724 | 0.0059 | 0.0423 |
| −0.160 | 5.23×10¹⁶ | 0.1829 | 0.0110 | 0.0158 | 0.1568 | 0.0128 | 0.0916 |
| −0.140 | 1.13×10¹⁷ | 0.3962 | 0.0239 | 0.0343 | 0.3397 | 0.0278 | 0.1983 |
| −0.120 | 2.45×10¹⁷ | 0.8573 | 0.0516 | 0.0742 | 0.7349 | 0.0602 | 0.4290 |
| −0.100 | 5.29×10¹⁷ | 1.8512 | 0.1115 | 0.1603 | 1.5867 | 0.1299 | 0.9261 |
| −0.080 | 1.14×10¹⁸ | 3.9797 | 0.2397 | 0.3444 | 3.4103 | 0.2792 | 1.9896 |
| −0.060 | 2.43×10¹⁸ | 8.4771 | 0.5109 | 0.7329 | 7.2606 | 0.5943 | 4.2317 |
| −0.040 | 5.08×10¹⁸ | 17.7287 | 1.0693 | 1.5300 | 15.1687 | 1.2410 | 8.8234 |
| −0.020 | 1.03×10¹⁹ | 35.8429 | 2.1649 | 3.0817 | 30.6045 | 2.5013 | 17.7324 |
| 0.000 | 1.98×10¹⁹ | 68.6000 | 4.1529 | 5.8570 | 58.3549 | 4.7596 | 33.5689 |
| +0.020 | 3.54×10¹⁹ | 121.9180 | 7.4029 | 10.2855 | 103.0710 | 8.3751 | 58.5831 |
| +0.040 | 5.85×10¹⁹ | 199.5940 | 12.1550 | 16.5302 | 167.2120 | 13.4985 | 93.3166 |
| +0.060 | 8.97×10¹⁹ | 302.6260 | 18.4632 | 24.4093 | 250.4770 | 20.0093 | 136.2140 |

Between those rows, the 1.0×10¹⁷ electrons per cm³ of a net doping of 10¹⁷ have this σ/τ, in the same unit:

```
    0.3497     0.0211     0.0303
    0.0211     0.2998     0.0246
    0.0303     0.0246     0.1750
```

Dividing by ne²/mₑ = 0.2818, also in that unit, gives 1/m in 1/mₑ:

```
    1.241     0.075     0.107
    0.075     1.064     0.087
    0.107     0.087     0.621
```

Its principal masses are 0.77 along (0.91, 0.37, 0.19), 0.96 along [−1 1 0] and 1.7 along [−1 −1 2]. The conductivity mass of grains side by side is their harmonic mean, 1.03 mₑ. The Fermi level lies 0.143 eV from the edge, inside the gap, where one parabolic band of free electrons would hold 9.83×10¹⁶ per cm³. The density-of-states mass is therefore (1.00×10¹⁷/9.83×10¹⁶)^(2/3) = 1.01 mₑ.

With four different tenths of the k-points left out of the fit, though never the two at the edges, the conductivity mass is 1.025, 1.025, 1.025 and 1.025. Its largest change, 2.6×10⁻⁴ mₑ, is taken as the error from the sampling. BoltzTraP2's four fits and sums, for both carriers, took 17 s on 4 CPUs (AMD EPYC).

Hotter carriers reach further from the edge, where a band is no longer a parabola and other valleys begin:

| Carriers | T (K) | Lightest | Middle | Heaviest | Conductivity mass | Density-of-states mass |
| --- | --- | --- | --- | --- | --- | --- |
| holes | 300 | 9.16 | 18.5 | over 30 | 16.6 | 13.4 |
| holes | 600 | 16.5 | over 30 | over 30 | 29.8 | 10.2 |
| holes | 900 | 24.1 | over 30 | over 30 | over 30 | 8.05 |
| electrons | 300 | 0.773 | 0.961 | 1.69 | 1.03 | 1.01 |
| electrons | 600 | 0.845 | 1.12 | 2.31 | 1.20 | 1.10 |
| electrons | 900 | 0.918 | 1.37 | 3.24 | 1.41 | 1.18 |

### The undoped crystal

A band holds carriers as N = 2(m kT/2πħ²)^(3/2) levels at its edge would, with m the density-of-states mass above. Heat then excites nᵢ = √(N_c N_v) exp(−E_g/2kT) of each kind. The gap is 2.849 + 2.935 = 5.784 eV, with the correction from the dielectric-dependent hybrid of r²SCAN, and is kept at its value for atoms at rest. Hybrids differ in how much exact exchange they mix in, and so in the gap. In the calculation of this polymorph's optics, HSE06 widens it by 4.068 − 2.825 = 1.243 eV. That would multiply nᵢ at 300 K by exp((2.935 − 1.243) eV/2kT), which is about 1.6×10¹⁴, and shows how uncertain nᵢ is.

| T (K) | N_c (per cm³) | N_v (per cm³) | E_g/2kT | nᵢ (per cm³) | Fermi level above the valence top (eV) |
| --- | --- | --- | --- | --- | --- |
| 300 | 2.55×10¹⁹ | 1.24×10²¹ | 111.87 | 4.64×10⁻²⁹ | 2.942 |
| 600 | 8.17×10¹⁹ | 2.32×10²¹ | 55.93 | 2.22×10⁻⁴ | 2.978 |
| 900 | 1.67×10²⁰ | 2.98×10²¹ | 37.29 | 45000 | 3.004 |

### The Hall effect

With one kind of carrier alone, a Hall measurement gives n/r in place of the carriers' density n. With one time between collisions, the factor r is 1 for a single parabolic band, and departs from it where bands are warped or where light and heavy carriers conduct together. The sums were taken on a mesh of 99×63×63. For each carrier, S is the sum of v²(−∂f/∂E) along an axis, in 1/mₑ, and A is that of the slopes times the band's curvature in the plane of two axes, in 1/mₑ². For a field along axis 3, r₃ = A₁₂/(S₁S₂), and likewise for the others. None is given where the carriers would have to move along an axis with a mass over 3, since they would hop. A time that changes with energy would raise r. The fit and these sums took 15 s on 16 CPUs (Intel Xeon).

For electrons, axes 1, 2 and 3 lie along (−0.91, −0.37, −0.19), [−1 1 0] and [−1 −1 2].

| T (K) | Per cm³ | S₁ | S₂ | S₃ | A₂₃ | A₁₃ | A₁₂ | r₁ | r₂ | r₃ |
| --- | --- | --- | --- | --- | --- | --- | --- | --- | --- | --- |
| 300 | 10¹⁷ | 1.294 | 1.041 | 0.5914 | 0.6221 | 0.7717 | 1.352 | 1.01 | 1.01 | 1.00 |
| 300 | 10¹⁹ | 1.288 | 1.032 | 0.5824 | 0.6080 | 0.7563 | 1.335 | 1.01 | 1.01 | 1.00 |
| 300 | 10²⁰ | 1.233 | 0.9659 | 0.5075 | 0.4973 | 0.6334 | 1.197 | 1.01 | 1.01 | 1.01 |
| 600 | 10¹⁷ | 1.178 | 0.8945 | 0.4347 | 0.4153 | 0.5338 | 1.076 | 1.07 | 1.05 | 1.02 |
| 600 | 10¹⁹ | 1.174 | 0.8890 | 0.4288 | 0.4075 | 0.5249 | 1.066 | 1.07 | 1.05 | 1.02 |
| 600 | 10²⁰ | 1.137 | 0.8422 | 0.3790 | 0.3440 | 0.4510 | 0.9791 | 1.08 | 1.05 | 1.03 |
| 900 | 10¹⁷ | 1.067 | 0.7461 | 0.3138 | 0.2736 | 0.3643 | 0.8358 | 1.17 | 1.10 | 1.06 |
| 900 | 10¹⁹ | 1.064 | 0.7421 | 0.3103 | 0.2694 | 0.3594 | 0.8292 | 1.17 | 1.10 | 1.06 |
| 900 | 10²⁰ | 1.039 | 0.7076 | 0.2807 | 0.2343 | 0.3175 | 0.7721 | 1.18 | 1.11 | 1.06 |

### Limits

A mass's error bar is its largest change when a tenth of the k-points is left out of the fit. That covers the sampling alone, and not the functional or the model. No Boltzmann mobility is given for holes. The holes' conductivity mass is over 3 electron masses, so they would go only about an atomic spacing between collisions, and band transport doesn't describe them. No Boltzmann mobility is given for electrons. It would need the static permittivity and the elastic constants of this cell from DFT. Whether the crystal can be doped is a question for its defects.

## Thermoelectric transport in MgHg2B12O21 (S8)

The bands are VASP's, in r²SCAN, with a Hubbard U where the polymorph has one.

The values are those of state S8, which stands for the polymorph. The bands, and any rates of scattering, are those of the calculation of the carriers.

### From the bands alone

The Seebeck coefficient S is the mean entropy that a carrier takes with it, over its charge. It depends on how the time between collisions changes with energy, and not on its size, so with few carriers, all of one kind, the bands nearly settle it. Rigid bands are filled to each doping. Two simple models show how much it hangs on the scattering: one time for all carriers, and a rate in proportion to the density of states, as sound waves give. σ/τ is the conductivity for each second of that one time. A mean S is tr(σS)/tr σ, in which each direction counts by its conductivity, so off-diagonal terms can put it outside the three entries shown. The second model's rate can turn the sign of S, which is that model's doing and no prediction. Where heat excites about as many carriers as the doping gives, electrons and holes cancel in S, which then hangs on the gap and on the ratio of their times.

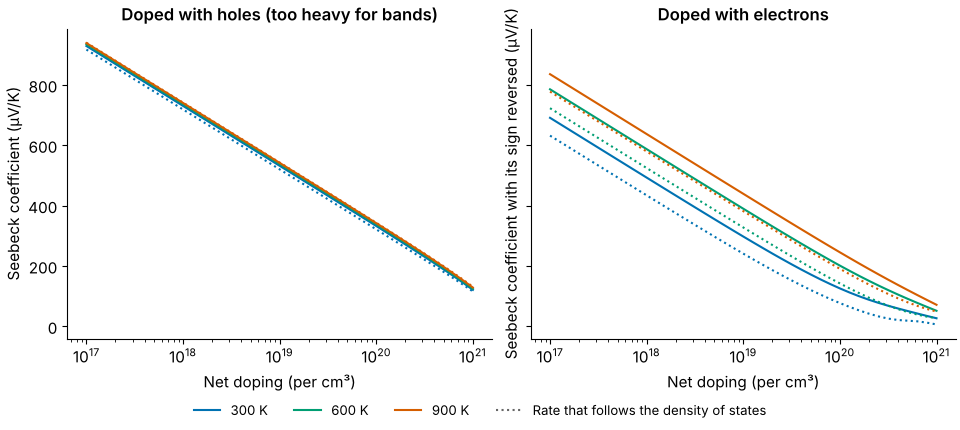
The Seebeck coefficient of MgHg2B12O21 (S8) from its bands alone, for grains side by side. Solid lines give every carrier the same time between collisions, and dotted ones a rate of scattering in proportion to the density of states. Where the carriers are too heavy for bands, the values are only formal.

With holes, which are too heavy for band transport, so that these are formal values, BoltzTraP2's sums give the following, with S in μV/K:

| T (K) | Net doping per cm³ | Fermi level into the band (eV) | S xx | S yy | S zz | Mean S | Mean S in the second model | σ/τ (S/(m s)) |
| --- | --- | --- | --- | --- | --- | --- | --- | --- |
| 300 | 10¹⁷ | −0.244 | +921 | +922 | +937 | +929 | +917 | 1.70×10¹⁴ |
| 300 | 3×10¹⁷ | −0.215 | +827 | +828 | +842 | +834 | +823 | 5.09×10¹⁴ |
| 300 | 10¹⁸ | −0.184 | +723 | +724 | +738 | +731 | +719 | 1.70×10¹⁵ |
| 300 | 3×10¹⁸ | −0.156 | +628 | +629 | +644 | +636 | +624 | 5.09×10¹⁵ |
| 300 | 10¹⁹ | −0.124 | +524 | +525 | +540 | +532 | +520 | 1.69×10¹⁶ |
| 300 | 3×10¹⁹ | −0.096 | +430 | +431 | +445 | +437 | +426 | 5.06×10¹⁶ |
| 300 | 10²⁰ | −0.064 | +325 | +326 | +340 | +333 | +321 | 1.67×10¹⁷ |
| 300 | 3×10²⁰ | −0.034 | +227 | +229 | +243 | +235 | +226 | 4.82×10¹⁷ |
| 300 | 10²¹ | +0.004 | +113 | +115 | +128 | +121 | +116 | 1.39×10¹⁸ |
| 600 | 10¹⁷ | −0.520 | +931 | +932 | +939 | +935 | +934 | 9.46×10¹³ |
| 600 | 3×10¹⁷ | −0.463 | +836 | +837 | +844 | +841 | +839 | 2.84×10¹⁴ |
| 600 | 10¹⁸ | −0.401 | +732 | +733 | +740 | +737 | +735 | 9.46×10¹⁴ |
| 600 | 3×10¹⁸ | −0.344 | +638 | +639 | +646 | +642 | +641 | 2.84×10¹⁵ |
| 600 | 10¹⁹ | −0.281 | +534 | +535 | +542 | +538 | +537 | 9.44×10¹⁵ |
| 600 | 3×10¹⁹ | −0.224 | +439 | +440 | +447 | +443 | +442 | 2.82×10¹⁶ |
| 600 | 10²⁰ | −0.161 | +334 | +335 | +342 | +338 | +337 | 9.29×10¹⁶ |
| 600 | 3×10²⁰ | −0.102 | +236 | +237 | +244 | +240 | +240 | 2.68×10¹⁷ |
| 600 | 10²¹ | −0.030 | +120 | +121 | +127 | +124 | +125 | 7.72×10¹⁷ |
| 900 | 10¹⁷ | −0.799 | +943 | +936 | +940 | +939 | +940 | 6.48×10¹³ |
| 900 | 3×10¹⁷ | −0.714 | +848 | +841 | +846 | +844 | +845 | 1.94×10¹⁴ |
| 900 | 10¹⁸ | −0.620 | +744 | +738 | +742 | +740 | +742 | 6.48×10¹⁴ |
| 900 | 3×10¹⁸ | −0.535 | +649 | +643 | +647 | +646 | +647 | 1.94×10¹⁵ |
| 900 | 10¹⁹ | −0.442 | +546 | +539 | +543 | +542 | +543 | 6.47×10¹⁵ |
| 900 | 3×10¹⁹ | −0.356 | +451 | +444 | +448 | +447 | +448 | 1.93×10¹⁶ |
| 900 | 10²⁰ | −0.262 | +346 | +339 | +343 | +342 | +343 | 6.36×10¹⁶ |
| 900 | 3×10²⁰ | −0.173 | +249 | +241 | +246 | +244 | +246 | 1.84×10¹⁷ |
| 900 | 10²¹ | −0.067 | +136 | +126 | +130 | +129 | +131 | 5.28×10¹⁷ |

With four different tenths of the k-points left out of the fit, the mean S at 300 K and 10¹⁹ holes per cm³ is +532.0, +532.1, +532.1 and +532.0.

With electrons, BoltzTraP2's sums give the following, with S in μV/K:

| T (K) | Net doping per cm³ | Fermi level into the band (eV) | S xx | S yy | S zz | Mean S | Mean S in the second model | σ/τ (S/(m s)) |
| --- | --- | --- | --- | --- | --- | --- | --- | --- |
| 300 | 10¹⁷ | −0.143 | −697 | −691 | −680 | −691 | −632 | 2.75×10¹⁵ |
| 300 | 3×10¹⁷ | −0.115 | −602 | −597 | −585 | −597 | −538 | 8.24×10¹⁵ |
| 300 | 10¹⁸ | −0.083 | −499 | −493 | −482 | −493 | −434 | 2.75×10¹⁶ |
| 300 | 3×10¹⁸ | −0.054 | −405 | −399 | −388 | −399 | −341 | 8.23×10¹⁶ |
| 300 | 10¹⁹ | −0.021 | −304 | −298 | −286 | −298 | −241 | 2.73×10¹⁷ |
| 300 | 3×10¹⁹ | +0.014 | −216 | −210 | −197 | −210 | −156 | 8.04×10¹⁷ |
| 300 | 10²⁰ | +0.066 | −134 | −126 | −108 | −126 | −77 | 2.54×10¹⁸ |
| 300 | 3×10²⁰ | +0.139 | −82 | −70 | −39 | −70 | −27 | 6.66×10¹⁸ |
| 300 | 10²¹ | +0.273 | −41 | −9 | +4 | −27 | −6 | 1.57×10¹⁹ |
| 600 | 10¹⁷ | −0.347 | −802 | −782 | −753 | −786 | −723 | 2.36×10¹⁵ |
| 600 | 3×10¹⁷ | −0.290 | −707 | −687 | −659 | −691 | −628 | 7.06×10¹⁵ |
| 600 | 10¹⁸ | −0.227 | −604 | −583 | −555 | −587 | −525 | 2.35×10¹⁶ |
| 600 | 3×10¹⁸ | −0.170 | −509 | −489 | −460 | −493 | −430 | 7.05×10¹⁶ |
| 600 | 10¹⁹ | −0.107 | −406 | −386 | −357 | −390 | −328 | 2.34×10¹⁷ |
| 600 | 3×10¹⁹ | −0.046 | −315 | −293 | −264 | −298 | −236 | 6.93×10¹⁷ |
| 600 | 10²⁰ | +0.029 | −219 | −196 | −164 | −201 | −142 | 2.21×10¹⁸ |
| 600 | 3×10²⁰ | +0.117 | −144 | −114 | −77 | −124 | −71 | 5.95×10¹⁸ |
| 600 | 10²¹ | +0.265 | −75 | −19 | −1 | −52 | −27 | 1.46×10¹⁹ |
| 900 | 10¹⁷ | −0.575 | −859 | −822 | −792 | −836 | −778 | 2.00×10¹⁵ |
| 900 | 3×10¹⁷ | −0.490 | −764 | −727 | −697 | −741 | −683 | 5.99×10¹⁵ |
| 900 | 10¹⁸ | −0.397 | −661 | −623 | −594 | −637 | −580 | 2.00×10¹⁶ |
| 900 | 3×10¹⁸ | −0.311 | −566 | −529 | −499 | −543 | −485 | 5.99×10¹⁶ |
| 900 | 10¹⁹ | −0.217 | −463 | −425 | −395 | −439 | −382 | 1.99×10¹⁷ |
| 900 | 3×10¹⁹ | −0.129 | −369 | −331 | −301 | −346 | −289 | 5.91×10¹⁷ |
| 900 | 10²⁰ | −0.026 | −269 | −229 | −199 | −245 | −191 | 1.90×10¹⁸ |
| 900 | 3×10²⁰ | +0.084 | −183 | −138 | −107 | −159 | −111 | 5.22×10¹⁸ |
| 900 | 10²¹ | +0.252 | −96 | −31 | −14 | −72 | −49 | 1.33×10¹⁹ |

With four different tenths of the k-points left out of the fit, the mean S at 300 K and 10¹⁹ electrons per cm³ is −297.7, −297.7, −297.7 and −297.8.

### Limits

The error bar on a Seebeck coefficient from the bands alone is its largest change when a tenth of the k-points is left out of the fit. That covers the sampling alone, and not the functional or the model. No power factor is given for holes. The holes' conductivity mass is over 3 electron masses, so they would go only about an atomic spacing between collisions, and band transport doesn't describe them. No power factor is given for electrons. It would need the static permittivity and the elastic constants of this cell from DFT. The holes are so heavy that they may hop, and the Seebeck coefficient of a band then doesn't apply. The bands are taken as rigid, and as they are at 0 K. Whether the crystal can be doped so far, or survives these temperatures, isn't decided here.
